# Simulated properties of BaSrMo3PbO9, polymorph F1 (part 4 of 5)

The nominal charges in BaSrMo3PbO9 are Ba +2, Sr +2, Mo +4, Pb +2 and O -2. A structure search gave the polymorphs and their orderings their names. “The learned potential” is the interatomic potential of that search. Our DFT code, like VASP, is a plane-wave DFT code. These logs supplement a report on the compound, whose other calculations supply the inputs that aren't derived here.

F1-240, an ordering of polymorph F1, as partly relaxed in r²SCAN+rVV10 with no U, in fractional coordinates:
Pmm2; a 7.985, b 7.988, c 11.994, α 90.0, β 90.0, γ 90.0
Ba 1b 0.000 0.500 0.667
Ba 1d 0.500 0.500 0.999
Ba 1c 0.500 0.000 0.333
Ba 1a 0.000 0.000 0.332
Sr 1b 0.000 0.500 0.332
Sr 1d 0.500 0.500 0.336
Sr 1c 0.500 0.000 0.668
Sr 1a 0.000 0.000 0.667
Mo 4i 0.750 0.750 0.501
Mo 4i 0.750 0.753 0.832
Mo 4i 0.750 0.748 0.167
Pb 1d 0.500 0.500 0.665
Pb 1b 0.000 0.500 0.002
Pb 1c 0.500 0.000 0.004
Pb 1a 0.000 0.000 0.003
O 4i 0.749 0.754 0.666
O 4i 0.752 0.752 0.999
O 2g 0.000 0.244 0.831
O 2h 0.500 0.252 0.502
O 2g 0.000 0.257 0.167
O 2h 0.500 0.246 0.830
O 2e 0.750 0.000 0.503
O 2e 0.749 0.000 0.829
O 2f 0.751 0.500 0.832
O 2f 0.749 0.500 0.170
O 4i 0.750 0.744 0.335
O 2g 0.000 0.250 0.500
O 2h 0.500 0.250 0.168
O 2e 0.752 0.000 0.165
O 2f 0.748 0.500 0.499
Ba has 12 O at 2.81–2.86 Å; Sr has 12 O at 2.76–2.84 Å; Mo has 6 O at 1.98–2.02 Å; Pb has 12 O at 2.77–2.90 Å.
By those neighbours, the Ba polyhedra share corners and faces with one another and form a three-dimensional network; the Sr polyhedra share corners and faces with one another and form sheets; the Mo polyhedra share corners with one another and form a three-dimensional network; the Pb polyhedra share corners and faces with one another and form sheets. All the bonds between cations and anions together form a three-dimensional network.

F1-34, an ordering of polymorph F1, as partly relaxed in r²SCAN+rVV10 with no U, in fractional coordinates:
Pmm2; a 7.990, b 8.004, c 11.972, α 90.0, β 90.0, γ 90.0
Ba 1c 0.500 0.000 0.334
Ba 1d 0.500 0.500 0.336
Ba 1c 0.500 0.000 0.998
Ba 1b 0.000 0.500 0.999
Sr 1c 0.500 0.000 0.666
Sr 1b 0.000 0.500 0.665
Sr 1a 0.000 0.000 0.668
Sr 1a 0.000 0.000 0.333
Mo 4i 0.752 0.751 0.502
Mo 4i 0.750 0.749 0.167
Mo 4i 0.752 0.752 0.830
Pb 1d 0.500 0.500 0.678
Pb 1d 0.500 0.500 0.999
Pb 1b 0.000 0.500 0.333
Pb 1a 0.000 0.000 0.011
O 4i 0.755 0.752 0.336
O 4i 0.749 0.750 0.998
O 2e 0.246 0.000 0.167
O 2f 0.242 0.500 0.503
O 2e 0.249 0.000 0.828
O 2f 0.249 0.500 0.168
O 2g 0.000 0.755 0.503
O 2g 0.000 0.755 0.168
O 2h 0.500 0.748 0.167
O 2h 0.500 0.750 0.827
O 4i 0.754 0.753 0.665
O 2e 0.248 0.000 0.503
O 2f 0.251 0.500 0.827
O 2g 0.000 0.750 0.828
O 2h 0.500 0.752 0.504
Ba has 12 O at 2.83–2.88 Å; Sr has 12 O at 2.73–2.84 Å; Mo has 6 O at 1.96–2.03 Å; Pb has 12 O at 2.67–2.97 Å.
By those neighbours, the Ba polyhedra share corners and faces with one another and form sheets; the Sr polyhedra share corners and faces with one another and form sheets; the Mo polyhedra share corners with one another and form a three-dimensional network; the Pb polyhedra share corners and faces with one another and form a three-dimensional network. All the bonds between cations and anions together form a three-dimensional network.

F1-106, an ordering of polymorph F1, as partly relaxed in r²SCAN+rVV10 with no U, in fractional coordinates:
Pmm2; a 7.986, b 7.992, c 11.993, α 90.0, β 90.0, γ 90.0
Ba 1b 0.000 0.500 0.334
Ba 1d 0.500 0.500 0.336
Ba 1d 0.500 0.500 0.997
Ba 1c 0.500 0.000 0.000
Sr 1b 0.000 0.500 0.668
Sr 1c 0.500 0.000 0.665
Sr 1a 0.000 0.000 0.332
Sr 1a 0.000 0.000 0.668
Mo 4i 0.752 0.753 0.502
Mo 4i 0.752 0.751 0.830
Mo 4i 0.751 0.750 0.167
Pb 1d 0.500 0.500 0.664
Pb 1b 0.000 0.500 0.999
Pb 1c 0.500 0.000 0.330
Pb 1a 0.000 0.000 0.006
O 4i 0.752 0.752 0.666
O 4i 0.755 0.750 0.998
O 2g 0.000 0.249 0.827
O 2h 0.500 0.246 0.504
O 2g 0.000 0.245 0.168
O 2h 0.500 0.248 0.829
O 2e 0.754 0.000 0.504
O 2e 0.752 0.000 0.827
O 2f 0.754 0.500 0.828
O 2f 0.752 0.500 0.167
O 4i 0.752 0.755 0.337
O 2g 0.000 0.248 0.504
O 2h 0.500 0.249 0.168
O 2e 0.752 0.000 0.169
O 2f 0.751 0.500 0.505
Ba has 12 O at 2.82–2.88 Å; Sr has 12 O at 2.75–2.86 Å; Mo has 6 O at 1.96–2.04 Å; Pb has 12 O at 2.76–2.93 Å.
By those neighbours, the Ba polyhedra share corners and faces with one another and form sheets; the Sr polyhedra share corners and faces with one another and form sheets; the Mo polyhedra share corners with one another and form a three-dimensional network; the Pb polyhedra share corners and faces with one another and form a three-dimensional network. All the bonds between cations and anions together form a three-dimensional network.

A calculation below may use another cell or other axes, or relax the structure again.

## Thermal expansion and heat capacity of polymorph F1

The phonons here are calculated in the learned interatomic potential that was used for the structure search.

A harmonic crystal doesn't expand. A real one does because its frequencies change with strain, so that straining it can lower the phonons' free energy at the cost of some elastic energy. Two routes are taken. The first expands to first order about the static structure, which gives every direction. The second finds the least of the free energy over several volumes, which also gives the bulk modulus against temperature, but it keeps the static shape of the cell at each volume. Neither includes the change of frequency that the phonons' own amplitudes bring.

Polymorph F1 is an ensemble of orderings. The values are for ordering F1-240 (Pmm2, 60 atoms), ordering F1-34 (Pmm2, 60 atoms) and ordering F1-106 (Pmm2, 60 atoms), which stand for 44%, 29% and 25% of its weight at 300 K, each for itself and for any uncalculated orderings that are assigned to it. Its values are their averages with those weights, scaled to add up to one, at every temperature, and a spread is their weighted standard deviation. Each is a periodic ordering, so disorder within a crystal isn't included.

### Ordering F1-240

The ordering (Pmm2, 60 atoms) was taken from DFT and relaxed again in the learned potential, since phonons need a structure at rest in the forces that are used. Its volume went from 12.751 to 12.658 Å³ per atom, a change of −0.7%, and the furthest that an atom moved within the cell was 0.043 Å. The conventional cell is then a = 7.968, b = 7.971 and c = 11.959 Å, with α = 90.0°, β = 90.0° and γ = 90.0°.

The force constants come from moving each of the 60 atoms of the primitive cell by ±0.02 Å along three axes, in a supercell of 3420 atoms whose shortest repeat is 37.4 Å. On a mesh of 8×8×4 wave vectors, which avoids Γ, the frequencies reach 19.76 THz and average 9.44 THz. The lowest is 0.47 THz, so none is imaginary.

The mesh's modes are spread as follows, per atom of the crystal. Each mode is divided among the elements by their shares of its kinetic energy.

| Frequency (THz) | All | Mo | Sr | Ba | Pb | O |
| --- | --- | --- | --- | --- | --- | --- |
| 0.00 to 0.66 | 0.0023 | 0.0003 | 0.0001 | 0.0001 | 0.0017 | 0.0001 |
| 0.66 to 1.32 | 0.1441 | 0.0043 | 0.0015 | 0.0019 | 0.1350 | 0.0014 |
| 1.32 to 1.98 | 0.0697 | 0.0059 | 0.0031 | 0.0036 | 0.0544 | 0.0026 |
| 1.98 to 2.63 | 0.0526 | 0.0118 | 0.0153 | 0.0167 | 0.0016 | 0.0073 |
| 2.63 to 3.29 | 0.2292 | 0.0195 | 0.1183 | 0.0695 | 0.0017 | 0.0202 |
| 3.29 to 3.95 | 0.1608 | 0.0208 | 0.0440 | 0.0671 | 0.0009 | 0.0281 |
| 3.95 to 4.61 | 0.1227 | 0.0484 | 0.0060 | 0.0170 | 0.0004 | 0.0509 |
| 4.61 to 5.27 | 0.1466 | 0.0630 | 0.0040 | 0.0099 | 0.0005 | 0.0692 |
| 5.27 to 5.93 | 0.1246 | 0.0564 | 0.0019 | 0.0064 | 0.0004 | 0.0595 |
| 5.93 to 6.59 | 0.1021 | 0.0504 | 0.0011 | 0.0024 | 0.0005 | 0.0475 |
| 6.59 to 7.25 | 0.1031 | 0.0578 | 0.0019 | 0.0030 | 0.0007 | 0.0397 |
| 7.25 to 7.90 | 0.0673 | 0.0338 | 0.0007 | 0.0008 | 0.0003 | 0.0318 |
| 7.90 to 8.56 | 0.1211 | 0.0530 | 0.0006 | 0.0008 | 0.0005 | 0.0663 |
| 8.56 to 9.22 | 0.1266 | 0.0297 | 0.0003 | 0.0004 | 0.0003 | 0.0959 |
| 9.22 to 9.88 | 0.1001 | 0.0158 | 0.0001 | 0.0001 | 0.0001 | 0.0840 |
| 9.88 to 10.54 | 0.0979 | 0.0121 | 0.0000 | 0.0000 | 0.0002 | 0.0856 |
| 10.54 to 11.20 | 0.1672 | 0.0187 | 0.0001 | 0.0001 | 0.0005 | 0.1478 |
| 11.20 to 11.86 | 0.1479 | 0.0221 | 0.0003 | 0.0001 | 0.0002 | 0.1252 |
| 11.86 to 12.52 | 0.1349 | 0.0176 | 0.0004 | 0.0000 | 0.0001 | 0.1168 |
| 12.52 to 13.17 | 0.0753 | 0.0112 | 0.0002 | 0.0001 | 0.0001 | 0.0638 |
| 13.17 to 13.83 | 0.0827 | 0.0151 | 0.0002 | 0.0001 | 0.0001 | 0.0673 |
| 13.83 to 14.49 | 0.0212 | 0.0048 | 0.0000 | 0.0000 | 0.0000 | 0.0164 |
| 17.13 to 17.79 | 0.0581 | 0.0038 | 0.0000 | 0.0000 | 0.0000 | 0.0543 |
| 17.79 to 18.44 | 0.1253 | 0.0081 | 0.0000 | 0.0000 | 0.0000 | 0.1171 |
| 18.44 to 19.10 | 0.2279 | 0.0088 | 0.0000 | 0.0000 | 0.0000 | 0.2191 |
| 19.10 to 19.76 | 0.1888 | 0.0067 | 0.0000 | 0.0000 | 0.0000 | 0.1821 |

#### Heat capacity and entropy

With x = hν/kT, a mode adds k·x²eˣ/(eˣ − 1)² to the heat capacity, k[x/(eˣ − 1) − ln(1 − e⁻ˣ)] to the entropy, and hν/2 + kT ln(1 − e⁻ˣ) to the free energy. These are averaged over the mesh, and given per atom. The mean square frequency is 122.19 THz², which corresponds to a Debye temperature of (h/k)·√(5⟨ν²⟩/3) = 685 K.

| T (K) | Free energy (meV) | Energy (meV) | Entropy (k) | Cv (k) | Cv (J/(g K)) |
| --- | --- | --- | --- | --- | --- |
| 0 | 58.54 | 58.54 | 0.0000 | 0.0000 | 0.0000 |
| 30 | 58.43 | 58.78 | 0.1357 | 0.2527 | 0.0365 |
| 40 | 58.27 | 59.05 | 0.2265 | 0.3861 | 0.0557 |
| 50 | 58.04 | 59.44 | 0.3272 | 0.5212 | 0.0752 |
| 75 | 57.04 | 60.92 | 0.6003 | 0.8427 | 0.1216 |
| 100 | 55.44 | 63.05 | 0.8835 | 1.1349 | 0.1638 |
| 125 | 53.23 | 65.79 | 1.1652 | 1.3946 | 0.2013 |
| 150 | 50.43 | 69.04 | 1.4400 | 1.6203 | 0.2339 |
| 200 | 43.09 | 76.83 | 1.9578 | 1.9771 | 0.2854 |
| 250 | 33.62 | 85.93 | 2.4278 | 2.2300 | 0.3219 |
| 300 | 22.24 | 95.94 | 2.8511 | 2.4083 | 0.3476 |
| 350 | 9.12 | 106.61 | 3.2324 | 2.5353 | 0.3660 |
| 400 | −5.57 | 117.74 | 3.5773 | 2.6276 | 0.3793 |
| 450 | −21.67 | 129.22 | 3.8909 | 2.6960 | 0.3892 |
| 500 | −39.06 | 140.95 | 4.1778 | 2.7477 | 0.3966 |
| 600 | −77.30 | 164.96 | 4.6856 | 2.8191 | 0.4069 |
| 700 | −119.61 | 189.46 | 5.1238 | 2.8644 | 0.4135 |
| 800 | −165.46 | 214.28 | 5.5084 | 2.8948 | 0.4179 |
| 900 | −214.43 | 239.33 | 5.8506 | 2.9161 | 0.4209 |
| 1000 | −266.19 | 264.53 | 6.1587 | 2.9316 | 0.4232 |

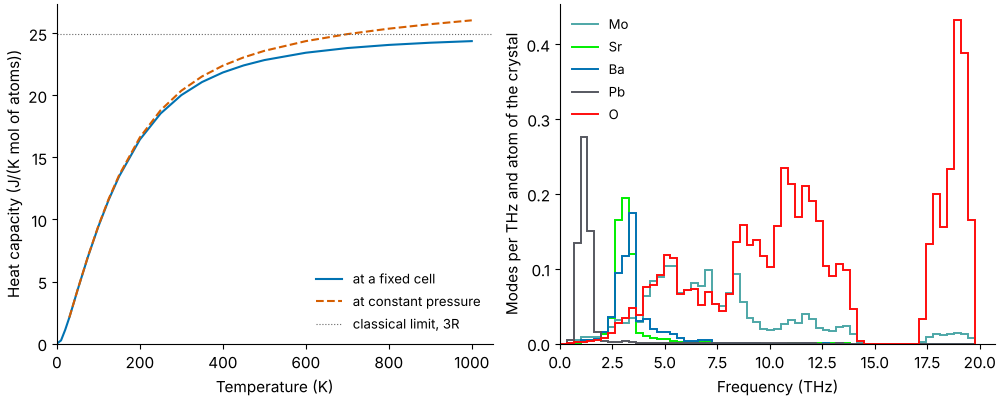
The lattice's heat capacity in ordering F1-240 (left), and the density of the phonons from which it comes, divided among the elements by their shares of each mode's kinetic energy (right).

#### Stiffness

The cell was strained by ±0.6% in each of the six Voigt directions, with shears as engineering strains, and its atoms were relaxed each time. x, y and z are the Cartesian axes in which the conventional cell's unit vectors are a = (0.000, 1.000, 0.000), b = (1.000, 0.000, 0.000), c = (0.000, 0.000, −1.000). Stresses are in GPa, and positive in tension.

| Strain | xx | yy | zz | yz | xz | xy | Energy (meV/atom) | Largest shift (Å) |
| --- | --- | --- | --- | --- | --- | --- | --- | --- |
| +xx | 1.900 | 0.785 | 0.786 | 0.000 | 0.000 | 0.000 | 0.457 | 0.024 |
| −xx | −2.063 | −0.806 | −0.807 | 0.000 | 0.000 | 0.000 | 0.482 | 0.012 |
| +yy | 0.788 | 1.900 | 0.788 | 0.000 | 0.000 | 0.000 | 0.457 | 0.025 |
| −yy | −0.804 | −2.070 | −0.807 | 0.000 | 0.000 | 0.000 | 0.484 | 0.012 |
| +zz | 0.787 | 0.787 | 1.907 | 0.000 | 0.000 | 0.000 | 0.460 | 0.005 |
| −zz | −0.807 | −0.808 | −2.060 | 0.000 | 0.000 | 0.000 | 0.484 | 0.005 |
| +yz | 0.000 | −0.002 | −0.001 | 0.433 | 0.000 | 0.000 | 0.105 | 0.006 |
| −yz | 0.000 | −0.002 | −0.001 | −0.433 | 0.000 | 0.000 | 0.105 | 0.006 |
| +xz | −0.002 | −0.001 | −0.001 | 0.000 | 0.433 | 0.000 | 0.105 | 0.003 |
| −xz | −0.002 | −0.001 | −0.001 | 0.000 | −0.433 | 0.000 | 0.105 | 0.003 |
| +xy | −0.001 | −0.002 | 0.000 | 0.000 | 0.000 | 0.442 | 0.107 | 0.002 |
| −xy | −0.001 | −0.002 | 0.000 | 0.000 | 0.000 | −0.442 | 0.107 | 0.002 |

Each column of the stiffness is the difference between two such stresses over 0.012. So C₁₁ = (1.900 − (−2.063))/0.012 = 330.2 GPa. Making the matrix symmetric and giving it the relaxed structure's symmetry changes no entry by more than 0.1 GPa.

| C (GPa) | xx | yy | zz | yz | xz | xy |
| --- | --- | --- | --- | --- | --- | --- |
| xx | 330.2 | 132.6 | 132.8 | 0.0 | 0.0 | 0.0 |
| yy | 132.6 | 330.9 | 132.9 | 0.0 | 0.0 | 0.0 |
| zz | 132.8 | 132.9 | 330.6 | 0.0 | 0.0 | 0.0 |
| yz | 0.0 | 0.0 | 0.0 | 72.2 | 0.0 | 0.0 |
| xz | 0.0 | 0.0 | 0.0 | 0.0 | 72.1 | 0.0 |
| xy | 0.0 | 0.0 | 0.0 | 0.0 | 0.0 | 73.7 |

Its least eigenvalue is 72.1 GPa, so it resists every strain. Its inverse is the compliance S, and one over the sum of S's upper left nine entries is the static bulk modulus under even pressure, 198.7 GPa.

#### Grüneisen parameters

The force constants were calculated again in each of the twelve strained cells. A mode with eigenvector e and angular frequency ω then has γᵢ = −⟨e|∂D/∂εᵢ|e⟩/(2ω²) = −∂ln ω/∂εᵢ, where D is the dynamical matrix, and its volume parameter is the mean of γ along x, y and z. The optical modes at Γ are these. Each tensor is given the relaxed structure's symmetry, since a supercell can have less. Modes within 0.005 THz share their mean. No separate long-range electric term is added to the phonons, so the splitting of longitudinal from transverse optical modes is missing at Γ and rough near it.

| Mode | THz | Mostly | γ xx | γ yy | γ zz | γ volume |
| --- | --- | --- | --- | --- | --- | --- |
| 4 | 0.68 | Pb 95% | 25.78 | 28.50 | 14.73 | 23.00 |
| 5 | 0.72 | Pb 89% | 18.75 | 14.75 | 33.47 | 22.32 |
| 6 | 0.72 | Pb 89% | 18.75 | 14.75 | 33.47 | 22.32 |
| 7 | 0.96 | Pb 94% | 6.48 | 14.09 | 16.13 | 12.23 |
| 8 | 1.01 | Pb 96% | 14.24 | 6.56 | 14.49 | 11.77 |
| 9 | 1.05 | Pb 87% | 14.78 | 11.47 | 7.23 | 11.16 |
| 10 | 1.12 | Pb 86% | 3.43 | 13.60 | 15.13 | 10.72 |
| 11 | 1.19 | Pb 95% | 11.15 | 10.12 | 4.31 | 8.53 |
| 12 | 1.24 | Pb 84% | 12.47 | 2.60 | 11.78 | 8.95 |
| 13 | 1.65 | Pb 90% | 4.30 | 4.28 | 6.33 | 4.97 |
| 14 | 1.66 | Pb 91% | 4.35 | 3.88 | 6.03 | 4.76 |
| 15 | 1.88 | Pb 78% | 4.53 | 4.54 | 3.57 | 4.21 |
| 16 | 2.48 | Sr 53% | 1.72 | 2.04 | 1.62 | 1.79 |
| 17 | 2.49 | O 97% | −7.02 | −5.18 | 5.05 | −2.38 |
| 18 | 2.53 | Ba 35% | 1.29 | 1.54 | 1.17 | 1.34 |
| 19 | 2.79 | Sr 68% | 2.53 | 3.36 | 2.61 | 2.83 |
| 20 | 2.87 | O 52% | −0.46 | −0.40 | 3.23 | 0.79 |
| 21 | 2.88 | Ba 47% | 2.15 | 1.48 | 2.16 | 1.93 |
| 22 | 2.90 | Ba 49% | 2.04 | 2.16 | 2.10 | 2.10 |
| 23 | 2.90 | Sr 70% | 2.30 | 2.29 | 3.94 | 2.84 |
| 24 | 2.92 | Sr 59% | 3.03 | 2.58 | 2.22 | 2.61 |
| 25 | 2.93 | O 46% | 0.35 | −0.63 | 3.35 | 1.02 |
| 26 | 2.98 | Sr 54% | 1.02 | 1.44 | 3.37 | 1.94 |
| 27 | 3.00 | Sr 82% | 3.47 | 2.78 | 2.65 | 2.97 |
| 28 | 3.05 | Sr 45% | 1.91 | 1.36 | 2.91 | 2.06 |
| 29 | 3.06 | Ba 52% | 2.28 | 2.74 | 2.15 | 2.39 |
| 30 | 3.15 | Sr 81% | 1.84 | 4.01 | 2.93 | 2.92 |
| 31 | 3.17 | O 45% | 0.35 | 0.27 | 3.35 | 1.32 |
| 32 | 3.29 | Sr 60% | 3.54 | 1.80 | 2.68 | 2.67 |
| 33 | 3.41 | Ba 49% | 1.33 | 2.25 | 2.78 | 2.12 |
| 34 | 3.52 | Ba 50% | 2.57 | 1.92 | 1.54 | 2.01 |
| 35 | 3.54 | Ba 51% | 1.98 | 2.75 | 1.57 | 2.10 |
| 36 | 3.56 | Ba 77% | 1.54 | 1.62 | 2.38 | 1.84 |
| 37 | 3.59 | O 33% | 0.57 | 1.36 | 1.99 | 1.31 |
| 38 | 3.66 | Ba 31% | 2.23 | 1.02 | 2.32 | 1.86 |
| 39 | 3.76 | Ba 53% | 1.34 | 1.61 | 2.75 | 1.90 |
| 40 | 3.76 | Mo 39% | 1.97 | 1.50 | 1.46 | 1.64 |
| 41 | 3.80 | Sr 34% | 1.26 | 2.06 | 1.34 | 1.55 |
| 42 | 3.86 | Ba 43% | 1.72 | 2.17 | 2.13 | 2.01 |
| 43 | 3.92 | O 39% | 2.29 | 1.00 | 1.37 | 1.55 |
| 44 | 3.97 | Ba 35% | 1.89 | 1.69 | 1.50 | 1.69 |
| 45 | 3.99 | Ba 36% | 1.15 | 1.82 | 1.34 | 1.44 |
| 46 | 4.03 | Mo 73% | 0.52 | 0.67 | 0.75 | 0.65 |
| 47 | 4.04 | Mo 74% | 0.72 | 0.38 | 0.79 | 0.63 |
| 48 | 4.07 | Ba 41% | 1.14 | 1.84 | 1.29 | 1.42 |
| 49 | 4.07 | O 54% | 1.94 | 0.96 | 0.87 | 1.26 |
| 50 | 4.11 | Ba 51% | 1.67 | 1.51 | 1.60 | 1.59 |
| 51 | 4.20 | Mo 65% | 0.64 | 0.79 | 1.24 | 0.89 |
| 52 | 4.29 | Mo 53% | 0.88 | 0.89 | 1.14 | 0.97 |
| 53 | 4.51 | O 88% | 1.91 | −0.08 | 0.43 | 0.75 |
| 54 | 4.59 | O 92% | 1.70 | −0.21 | −0.50 | 0.33 |
| 55 | 4.61 | O 84% | −0.07 | 1.80 | 0.17 | 0.63 |
| 56 | 4.63 | O 94% | −0.31 | 1.78 | −0.51 | 0.32 |
| 57 | 4.96 | Mo 82% | −0.02 | −0.03 | −0.05 | −0.03 |
| 58 | 4.98 | Mo 82% | 0.03 | −0.04 | −0.13 | −0.05 |
| 59 | 5.02 | O 92% | 0.54 | 2.01 | −0.56 | 0.66 |
| 60 | 5.14 | Mo 82% | 0.27 | −0.01 | 0.15 | 0.13 |
| 61 | 5.15 | Mo 80% | 0.14 | 0.33 | 0.24 | 0.24 |
| 62 | 5.17 | O 91% | 1.70 | 0.48 | 0.15 | 0.78 |
| 63 | 5.54 | Mo 90% | −0.21 | −0.28 | 0.50 | 0.00 |
| 64 | 5.88 | Mo 66% | 1.06 | 1.08 | 5.71 | 2.62 |
| 65 | 5.95 | Mo 66% | 1.15 | 1.09 | 5.37 | 2.54 |
| 66 | 6.63 | Mo 72% | 4.56 | 1.41 | 1.31 | 2.43 |
| 67 | 6.64 | Mo 60% | 1.14 | 0.32 | 4.21 | 1.89 |
| 68 | 6.65 | Mo 60% | 0.40 | 1.07 | 4.23 | 1.90 |
| 69 | 6.66 | Mo 72% | 1.39 | 4.57 | 1.31 | 2.42 |
| 70 | 6.88 | Mo 59% | 0.62 | 1.03 | 3.95 | 1.87 |
| 71 | 6.89 | Mo 58% | 1.19 | 0.59 | 3.83 | 1.87 |
| 72 | 7.08 | Mo 62% | 2.51 | 2.45 | 0.69 | 1.89 |
| 73 | 7.20 | Mo 62% | 2.32 | 2.40 | 0.70 | 1.81 |
| 74 | 7.25 | Mo 61% | 0.71 | 4.08 | 0.97 | 1.92 |
| 75 | 7.26 | Mo 61% | 3.86 | 0.85 | 1.08 | 1.93 |
| 76 | 7.42 | Mo 64% | 2.12 | 2.28 | 0.68 | 1.69 |
| 77 | 7.54 | Mo 61% | 2.22 | 1.98 | 0.70 | 1.63 |
| 78 | 7.58 | Mo 97% | −0.65 | −0.74 | 5.00 | 1.20 |
| 79 | 7.88 | Mo 97% | −0.50 | −0.53 | 4.63 | 1.20 |
| 80 | 7.95 | Mo 79% | 2.00 | 2.17 | −0.75 | 1.14 |
| 81 | 7.95 | Mo 78% | 2.00 | 2.17 | −0.75 | 1.14 |
| 82 | 8.20 | Mo 56% | 3.33 | −0.31 | −0.43 | 0.86 |
| 83 | 8.31 | Mo 78% | −0.51 | 4.05 | −0.33 | 1.07 |
| 84 | 8.41 | O 80% | 1.98 | −0.01 | −0.23 | 0.58 |
| 85 | 8.41 | O 93% | 0.03 | 1.92 | −0.54 | 0.47 |
| 86 | 8.48 | O 96% | 0.97 | 0.54 | 0.02 | 0.51 |
| 87 | 8.61 | O 86% | −0.16 | −0.06 | 1.97 | 0.58 |
| 88 | 8.61 | O 87% | −0.26 | −0.40 | 2.28 | 0.54 |
| 89 | 8.63 | O 95% | 0.46 | 1.05 | 0.15 | 0.55 |
| 90 | 8.76 | O 92% | −0.09 | 1.74 | 0.08 | 0.58 |
| 91 | 8.87 | O 79% | 2.28 | −0.03 | −0.20 | 0.69 |
| 92 | 8.91 | O 88% | −0.26 | −0.36 | 2.04 | 0.47 |
| 93 | 9.03 | O 97% | 0.99 | 0.92 | 0.02 | 0.65 |
| 94 | 9.03 | O 95% | 0.99 | 0.92 | 0.02 | 0.65 |
| 95 | 9.35 | O 94% | 0.31 | 0.67 | 1.14 | 0.71 |
| 96 | 9.36 | O 96% | 1.35 | 0.41 | 0.32 | 0.70 |
| 97 | 9.47 | O 89% | 0.18 | 0.09 | 1.60 | 0.62 |
| 98 | 9.49 | O 96% | 0.45 | 0.46 | 1.21 | 0.71 |
| 99 | 9.52 | O 93% | 0.27 | 1.20 | 0.62 | 0.70 |
| 100 | 9.90 | O 91% | 0.42 | 0.41 | 1.48 | 0.77 |
| 101 | 10.12 | O 97% | 1.45 | 1.07 | 0.07 | 0.86 |
| 102 | 10.16 | O 92% | 0.55 | 0.67 | 1.19 | 0.80 |
| 103 | 10.20 | O 98% | 1.55 | 0.03 | 1.00 | 0.86 |
| 104 | 10.21 | O 97% | 0.10 | 1.40 | 1.14 | 0.88 |
| 105 | 10.34 | O 99% | 1.15 | 1.07 | 0.51 | 0.91 |
| 106 | 10.49 | O 99% | 0.60 | 1.36 | 0.73 | 0.90 |
| 107 | 10.61 | O 96% | 0.96 | 1.06 | 0.55 | 0.86 |
| 108 | 10.69 | O 99% | 0.99 | 0.77 | 0.96 | 0.91 |
| 109 | 10.75 | O 86% | −0.98 | 1.11 | 1.66 | 0.60 |
| 110 | 10.77 | O 86% | 1.03 | −1.04 | 1.79 | 0.60 |
| 111 | 10.84 | O 78% | 1.84 | −0.42 | 0.55 | 0.65 |
| 112 | 10.95 | O 84% | 1.22 | 1.17 | −0.46 | 0.65 |
| 113 | 11.01 | O 80% | −0.06 | 2.17 | 0.15 | 0.75 |
| 114 | 11.07 | O 78% | −0.47 | 1.86 | 0.59 | 0.66 |
| 115 | 11.20 | O 89% | 0.91 | 1.17 | −0.03 | 0.69 |
| 116 | 11.26 | O 79% | 2.21 | −0.23 | 0.31 | 0.76 |
| 117 | 11.31 | O 82% | 1.83 | 0.00 | 0.43 | 0.76 |
| 118 | 11.35 | O 83% | 0.22 | 0.25 | 2.13 | 0.87 |
| 119 | 11.42 | O 78% | −0.08 | 1.92 | 0.45 | 0.76 |
| 120 | 11.44 | O 84% | 0.77 | 0.65 | 0.89 | 0.77 |
| 121 | 11.44 | O 89% | 0.77 | 0.65 | 0.89 | 0.77 |
| 122 | 11.61 | O 84% | 1.00 | 1.12 | 0.04 | 0.72 |
| 123 | 11.69 | O 82% | −0.02 | 1.67 | 0.82 | 0.82 |
| 124 | 11.70 | O 78% | 1.78 | −0.09 | 0.66 | 0.78 |
| 125 | 11.77 | O 91% | 0.91 | 0.97 | 0.23 | 0.70 |
| 126 | 11.78 | O 79% | 1.71 | 0.00 | 0.69 | 0.80 |
| 127 | 11.96 | O 78% | −0.28 | 1.78 | 0.70 | 0.73 |
| 128 | 12.01 | O 78% | 0.08 | 1.31 | 0.88 | 0.76 |
| 129 | 12.09 | O 78% | 1.56 | −0.06 | 0.94 | 0.81 |
| 130 | 12.32 | O 83% | 0.02 | 1.06 | 1.15 | 0.74 |
| 131 | 12.33 | O 90% | 1.15 | 1.07 | 0.25 | 0.82 |
| 132 | 12.40 | O 98% | 1.11 | 1.13 | −0.06 | 0.72 |
| 133 | 12.46 | O 90% | 1.13 | −0.11 | 1.12 | 0.71 |
| 134 | 12.49 | O 93% | −0.10 | 1.27 | 1.17 | 0.78 |
| 135 | 12.51 | O 87% | 0.97 | 0.00 | 1.15 | 0.71 |
| 136 | 12.77 | O 97% | 0.89 | 0.93 | 0.27 | 0.69 |
| 137 | 12.85 | O 81% | 0.53 | 0.55 | 0.49 | 0.53 |
| 138 | 13.17 | O 87% | 0.61 | 0.78 | 0.48 | 0.62 |
| 139 | 13.21 | O 86% | 0.58 | 0.63 | 0.61 | 0.61 |
| 140 | 13.45 | O 90% | 0.67 | 0.61 | 0.79 | 0.69 |
| 141 | 13.76 | O 78% | 0.80 | 0.77 | 0.39 | 0.65 |
| 142 | 13.98 | O 75% | 0.81 | 0.87 | 0.34 | 0.67 |
| 143 | 14.21 | O 75% | 0.58 | 0.41 | 0.72 | 0.57 |
| 144 | 14.24 | O 76% | 0.40 | 0.61 | 0.71 | 0.57 |
| 145 | 17.17 | O 92% | 6.27 | 1.08 | 1.81 | 3.05 |
| 146 | 17.37 | O 91% | 3.60 | 1.20 | 4.06 | 2.95 |
| 147 | 17.46 | O 94% | 6.19 | 1.06 | 1.52 | 2.92 |
| 148 | 17.52 | O 92% | 4.82 | 1.18 | 2.88 | 2.96 |
| 149 | 17.63 | O 91% | 1.14 | 6.14 | 1.42 | 2.90 |
| 150 | 17.69 | O 95% | 5.63 | 0.96 | 2.07 | 2.89 |
| 151 | 17.78 | O 93% | 1.11 | 1.57 | 5.85 | 2.84 |
| 152 | 17.81 | O 92% | 1.53 | 3.69 | 3.30 | 2.84 |
| 153 | 17.82 | O 90% | 1.53 | 3.69 | 3.30 | 2.84 |
| 154 | 18.10 | O 92% | 5.66 | 1.29 | 1.45 | 2.80 |
| 155 | 18.15 | O 91% | 1.21 | 5.97 | 1.10 | 2.76 |
| 156 | 18.22 | O 91% | 1.22 | 5.86 | 1.20 | 2.76 |
| 157 | 18.28 | O 93% | 1.04 | 1.03 | 5.97 | 2.68 |
| 158 | 18.32 | O 91% | 1.17 | 5.99 | 1.04 | 2.73 |
| 159 | 18.52 | O 93% | 5.18 | 1.07 | 1.77 | 2.68 |
| 160 | 18.54 | O 100% | 1.69 | 4.53 | 1.87 | 2.70 |
| 161 | 18.62 | O 98% | 1.25 | 3.99 | 3.04 | 2.76 |
| 162 | 18.68 | O 92% | 1.06 | 5.74 | 1.14 | 2.64 |
| 163 | 18.81 | O 100% | 4.50 | 1.46 | 2.08 | 2.68 |
| 164 | 18.86 | O 99% | 1.39 | 2.79 | 4.39 | 2.86 |
| 165 | 18.87 | O 100% | 1.31 | 4.42 | 2.50 | 2.74 |
| 166 | 18.92 | O 100% | 2.19 | 4.32 | 1.93 | 2.81 |
| 167 | 18.94 | O 96% | 2.62 | 1.29 | 4.31 | 2.74 |
| 168 | 18.98 | O 99% | 1.87 | 2.69 | 3.71 | 2.76 |
| 169 | 18.99 | O 96% | 1.87 | 2.69 | 3.71 | 2.76 |
| 170 | 19.03 | O 97% | 1.49 | 2.18 | 4.44 | 2.71 |
| 171 | 19.12 | O 100% | 3.96 | 2.50 | 1.86 | 2.77 |
| 172 | 19.16 | O 97% | 4.41 | 1.84 | 1.50 | 2.58 |
| 173 | 19.19 | O 99% | 2.85 | 3.38 | 2.11 | 2.78 |
| 174 | 19.34 | O 99% | 2.92 | 3.10 | 2.61 | 2.87 |
| 175 | 19.35 | O 96% | 3.38 | 1.58 | 2.86 | 2.61 |
| 176 | 19.36 | O 96% | 1.34 | 1.31 | 5.12 | 2.59 |
| 177 | 19.38 | O 97% | 1.39 | 1.67 | 4.97 | 2.68 |
| 178 | 19.40 | O 97% | 2.24 | 1.54 | 4.15 | 2.64 |
| 179 | 19.49 | O 99% | 3.72 | 2.28 | 2.30 | 2.77 |
| 180 | 19.52 | O 98% | 4.51 | 2.94 | 1.02 | 2.83 |

Over the whole mesh, with the branches numbered by frequency at each wave vector:

| Branch | Range (THz) | Mean γ | Its standard deviation | Heat capacity at 300 K (k) | Mostly |
| --- | --- | --- | --- | --- | --- |
| 1 | 0.47 to 0.96 | 15.91 | 2.73 | 0.999 | Pb 96% |
| 2 | 0.50 to 1.03 | 12.93 | 2.45 | 0.998 | Pb 94% |
| 3 | 0.71 to 1.11 | 12.34 | 2.76 | 0.998 | Pb 96% |
| 4 | 0.73 to 1.13 | 10.02 | 1.54 | 0.998 | Pb 93% |
| 5 | 0.76 to 1.14 | 9.70 | 1.67 | 0.998 | Pb 92% |
| 6 | 0.92 to 1.23 | 8.65 | 1.06 | 0.997 | Pb 93% |
| 7 | 0.98 to 1.25 | 7.76 | 1.08 | 0.997 | Pb 94% |
| 8 | 1.02 to 1.33 | 7.50 | 1.26 | 0.997 | Pb 95% |
| 9 | 1.10 to 1.39 | 6.91 | 0.79 | 0.997 | Pb 94% |
| 10 | 1.15 to 1.50 | 5.38 | 1.14 | 0.996 | Pb 81% |
| 11 | 1.20 to 1.56 | 5.42 | 0.85 | 0.995 | Pb 82% |
| 12 | 1.27 to 1.62 | 5.30 | 0.63 | 0.995 | Pb 91% |
| 13 | 1.62 to 2.59 | 2.96 | 1.13 | 0.991 | Pb 24% |
| 14 | 1.65 to 2.62 | 2.90 | 0.78 | 0.990 | Ba 25% |
| 15 | 1.88 to 2.70 | 2.34 | 0.48 | 0.988 | Ba 33% |
| 16 | 1.95 to 2.73 | 2.17 | 0.35 | 0.987 | Sr 36% |
| 17 | 2.34 to 2.78 | 2.35 | 0.32 | 0.985 | Sr 40% |
| 18 | 2.56 to 2.83 | 2.14 | 1.03 | 0.984 | Sr 43% |
| 19 | 2.71 to 2.86 | 2.23 | 0.62 | 0.983 | Sr 44% |
| 20 | 2.79 to 2.92 | 2.41 | 0.41 | 0.983 | Sr 53% |
| 21 | 2.81 to 2.94 | 2.52 | 0.47 | 0.982 | Sr 59% |
| 22 | 2.86 to 2.99 | 2.55 | 0.52 | 0.982 | Sr 61% |
| 23 | 2.89 to 3.05 | 2.54 | 0.29 | 0.981 | Sr 61% |
| 24 | 2.91 to 3.08 | 2.42 | 0.30 | 0.981 | Sr 58% |
| 25 | 2.92 to 3.12 | 2.35 | 0.39 | 0.980 | Sr 53% |
| 26 | 2.95 to 3.16 | 2.28 | 0.37 | 0.980 | Sr 51% |
| 27 | 2.98 to 3.20 | 2.32 | 0.30 | 0.979 | Sr 50% |
| 28 | 3.00 to 3.27 | 2.26 | 0.32 | 0.979 | Sr 52% |
| 29 | 3.02 to 3.32 | 2.20 | 0.34 | 0.978 | Sr 45% |
| 30 | 3.08 to 3.35 | 2.22 | 0.23 | 0.977 | Sr 46% |
| 31 | 3.13 to 3.40 | 2.14 | 0.33 | 0.977 | Sr 44% |
| 32 | 3.15 to 3.43 | 2.09 | 0.42 | 0.976 | Ba 40% |
| 33 | 3.16 to 3.46 | 2.05 | 0.32 | 0.976 | Ba 43% |
| 34 | 3.29 to 3.49 | 2.02 | 0.24 | 0.975 | Ba 50% |
| 35 | 3.34 to 3.52 | 1.88 | 0.30 | 0.975 | Ba 54% |
| 36 | 3.41 to 3.59 | 1.89 | 0.25 | 0.975 | Ba 55% |
| 37 | 3.46 to 4.31 | 1.58 | 0.45 | 0.971 | O 33% |
| 38 | 3.48 to 4.38 | 1.45 | 0.45 | 0.970 | O 38% |
| 39 | 3.53 to 4.42 | 1.58 | 0.29 | 0.968 | O 31% |
| 40 | 3.54 to 4.51 | 1.38 | 0.43 | 0.967 | O 42% |
| 41 | 3.58 to 4.68 | 1.37 | 0.43 | 0.965 | O 44% |
| 42 | 3.79 to 4.78 | 1.53 | 0.41 | 0.963 | O 41% |
| 43 | 3.85 to 4.87 | 1.56 | 0.42 | 0.962 | O 39% |
| 44 | 3.87 to 4.98 | 1.50 | 0.45 | 0.960 | O 41% |
| 45 | 3.95 to 5.02 | 1.42 | 0.45 | 0.959 | Mo 43% |
| 46 | 3.99 to 5.05 | 1.45 | 0.41 | 0.958 | O 42% |
| 47 | 4.06 to 5.12 | 1.42 | 0.45 | 0.956 | Mo 47% |
| 48 | 4.09 to 5.15 | 1.32 | 0.35 | 0.956 | O 45% |
| 49 | 4.15 to 5.17 | 1.41 | 0.41 | 0.954 | Mo 45% |
| 50 | 4.22 to 5.20 | 1.25 | 0.35 | 0.952 | O 51% |
| 51 | 4.24 to 5.24 | 1.24 | 0.44 | 0.951 | O 51% |
| 52 | 4.30 to 5.26 | 1.37 | 0.29 | 0.950 | O 48% |
| 53 | 4.41 to 5.33 | 1.33 | 0.49 | 0.949 | O 45% |
| 54 | 4.47 to 5.36 | 1.40 | 0.44 | 0.947 | O 48% |
| 55 | 4.83 to 5.41 | 1.48 | 0.57 | 0.946 | Mo 46% |
| 56 | 4.89 to 5.46 | 1.40 | 0.39 | 0.944 | Mo 46% |
| 57 | 4.97 to 5.50 | 1.33 | 0.40 | 0.942 | Mo 46% |
| 58 | 5.00 to 5.54 | 1.28 | 0.54 | 0.940 | Mo 47% |
| 59 | 5.18 to 5.61 | 1.33 | 0.51 | 0.939 | Mo 49% |
| 60 | 5.28 to 5.80 | 1.44 | 0.40 | 0.937 | O 49% |
| 61 | 5.29 to 5.81 | 1.36 | 0.35 | 0.935 | O 50% |
| 62 | 5.39 to 5.91 | 1.50 | 0.34 | 0.933 | O 54% |
| 63 | 5.50 to 6.00 | 1.36 | 0.51 | 0.931 | Mo 50% |
| 64 | 5.60 to 6.16 | 1.65 | 0.50 | 0.928 | Mo 49% |
| 65 | 5.97 to 6.23 | 1.77 | 0.47 | 0.924 | Mo 50% |
| 66 | 6.04 to 6.50 | 1.85 | 0.29 | 0.922 | Mo 54% |
| 67 | 6.11 to 6.50 | 1.68 | 0.32 | 0.919 | Mo 49% |
| 68 | 6.23 to 6.60 | 1.65 | 0.38 | 0.916 | Mo 48% |
| 69 | 6.28 to 6.65 | 1.71 | 0.30 | 0.914 | Mo 53% |
| 70 | 6.41 to 6.95 | 1.62 | 0.16 | 0.911 | Mo 51% |
| 71 | 6.51 to 6.97 | 1.59 | 0.14 | 0.908 | Mo 58% |
| 72 | 6.64 to 7.05 | 1.60 | 0.18 | 0.906 | Mo 60% |
| 73 | 6.67 to 7.17 | 1.47 | 0.27 | 0.903 | Mo 54% |
| 74 | 6.90 to 7.22 | 1.50 | 0.22 | 0.900 | Mo 57% |
| 75 | 6.97 to 7.31 | 1.39 | 0.28 | 0.898 | Mo 53% |
| 76 | 7.06 to 7.41 | 1.31 | 0.26 | 0.895 | Mo 56% |
| 77 | 7.11 to 7.58 | 1.11 | 0.19 | 0.891 | O 52% |
| 78 | 7.33 to 7.70 | 1.07 | 0.24 | 0.886 | O 52% |
| 79 | 7.50 to 7.94 | 1.11 | 0.22 | 0.882 | Mo 65% |
| 80 | 7.56 to 8.00 | 1.00 | 0.24 | 0.879 | Mo 52% |
| 81 | 7.89 to 8.17 | 0.88 | 0.15 | 0.873 | Mo 50% |
| 82 | 8.02 to 8.33 | 0.78 | 0.16 | 0.870 | O 60% |
| 83 | 8.14 to 8.35 | 0.84 | 0.16 | 0.867 | Mo 52% |
| 84 | 8.18 to 8.41 | 0.76 | 0.09 | 0.864 | O 56% |
| 85 | 8.30 to 8.46 | 0.71 | 0.08 | 0.862 | O 61% |
| 86 | 8.37 to 8.57 | 0.67 | 0.07 | 0.860 | O 64% |
| 87 | 8.47 to 8.66 | 0.66 | 0.09 | 0.858 | O 65% |
| 88 | 8.49 to 8.72 | 0.67 | 0.07 | 0.855 | O 68% |
| 89 | 8.59 to 8.80 | 0.64 | 0.06 | 0.853 | O 73% |
| 90 | 8.70 to 8.84 | 0.63 | 0.06 | 0.851 | O 73% |
| 91 | 8.74 to 8.97 | 0.63 | 0.06 | 0.848 | O 75% |
| 92 | 8.81 to 9.10 | 0.65 | 0.05 | 0.846 | O 75% |
| 93 | 8.93 to 9.30 | 0.65 | 0.04 | 0.842 | O 81% |
| 94 | 8.98 to 9.33 | 0.66 | 0.04 | 0.840 | O 80% |
| 95 | 9.09 to 9.47 | 0.66 | 0.03 | 0.836 | O 81% |
| 96 | 9.20 to 9.52 | 0.67 | 0.04 | 0.833 | O 82% |
| 97 | 9.33 to 9.55 | 0.68 | 0.04 | 0.830 | O 84% |
| 98 | 9.45 to 9.71 | 0.70 | 0.06 | 0.826 | O 86% |
| 99 | 9.53 to 9.82 | 0.70 | 0.06 | 0.823 | O 86% |
| 100 | 9.62 to 10.05 | 0.73 | 0.06 | 0.818 | O 88% |
| 101 | 9.68 to 10.22 | 0.74 | 0.07 | 0.814 | O 88% |
| 102 | 9.80 to 10.30 | 0.71 | 0.07 | 0.810 | O 84% |
| 103 | 9.89 to 10.40 | 0.72 | 0.08 | 0.806 | O 85% |
| 104 | 9.95 to 10.50 | 0.75 | 0.08 | 0.802 | O 88% |
| 105 | 10.10 to 10.51 | 0.75 | 0.06 | 0.799 | O 88% |
| 106 | 10.24 to 10.63 | 0.75 | 0.07 | 0.795 | O 89% |
| 107 | 10.33 to 10.67 | 0.74 | 0.05 | 0.793 | O 88% |
| 108 | 10.38 to 10.72 | 0.74 | 0.04 | 0.790 | O 90% |
| 109 | 10.48 to 10.79 | 0.74 | 0.04 | 0.788 | O 90% |
| 110 | 10.52 to 10.84 | 0.74 | 0.04 | 0.786 | O 90% |
| 111 | 10.70 to 10.89 | 0.74 | 0.04 | 0.784 | O 89% |
| 112 | 10.76 to 10.98 | 0.73 | 0.02 | 0.782 | O 88% |
| 113 | 10.83 to 11.01 | 0.72 | 0.03 | 0.780 | O 87% |
| 114 | 10.89 to 11.09 | 0.72 | 0.02 | 0.778 | O 86% |
| 115 | 11.01 to 11.20 | 0.73 | 0.03 | 0.775 | O 87% |
| 116 | 11.05 to 11.23 | 0.74 | 0.03 | 0.773 | O 87% |
| 117 | 11.11 to 11.28 | 0.76 | 0.03 | 0.770 | O 87% |
| 118 | 11.24 to 11.36 | 0.76 | 0.03 | 0.767 | O 86% |
| 119 | 11.32 to 11.50 | 0.76 | 0.03 | 0.763 | O 85% |
| 120 | 11.42 to 11.54 | 0.76 | 0.02 | 0.760 | O 86% |
| 121 | 11.46 to 11.65 | 0.77 | 0.03 | 0.758 | O 85% |
| 122 | 11.54 to 11.71 | 0.77 | 0.02 | 0.755 | O 84% |
| 123 | 11.63 to 11.79 | 0.74 | 0.02 | 0.754 | O 82% |
| 124 | 11.69 to 11.83 | 0.76 | 0.03 | 0.751 | O 84% |
| 125 | 11.76 to 11.88 | 0.76 | 0.02 | 0.749 | O 84% |
| 126 | 11.80 to 11.93 | 0.76 | 0.03 | 0.747 | O 85% |
| 127 | 11.85 to 11.98 | 0.76 | 0.02 | 0.745 | O 85% |
| 128 | 11.94 to 12.05 | 0.77 | 0.02 | 0.742 | O 85% |
| 129 | 11.99 to 12.17 | 0.77 | 0.03 | 0.739 | O 85% |
| 130 | 12.08 to 12.29 | 0.79 | 0.02 | 0.735 | O 87% |
| 131 | 12.13 to 12.40 | 0.76 | 0.02 | 0.733 | O 87% |
| 132 | 12.19 to 12.45 | 0.75 | 0.03 | 0.730 | O 89% |
| 133 | 12.35 to 12.53 | 0.72 | 0.04 | 0.726 | O 88% |
| 134 | 12.46 to 12.69 | 0.69 | 0.05 | 0.722 | O 86% |
| 135 | 12.53 to 12.84 | 0.66 | 0.04 | 0.716 | O 85% |
| 136 | 12.67 to 12.96 | 0.66 | 0.04 | 0.712 | O 84% |
| 137 | 12.74 to 13.18 | 0.71 | 0.04 | 0.706 | O 85% |
| 138 | 12.87 to 13.23 | 0.69 | 0.04 | 0.701 | O 85% |
| 139 | 13.13 to 13.32 | 0.71 | 0.05 | 0.696 | O 83% |
| 140 | 13.33 to 13.59 | 0.69 | 0.06 | 0.689 | O 83% |
| 141 | 13.39 to 13.66 | 0.71 | 0.03 | 0.686 | O 81% |
| 142 | 13.40 to 14.01 | 0.68 | 0.04 | 0.680 | O 79% |
| 143 | 13.47 to 14.19 | 0.68 | 0.05 | 0.675 | O 78% |
| 144 | 13.51 to 14.23 | 0.65 | 0.04 | 0.673 | O 79% |
| 145 | 17.18 to 17.83 | 2.97 | 0.06 | 0.541 | O 93% |
| 146 | 17.32 to 17.88 | 2.92 | 0.03 | 0.537 | O 94% |
| 147 | 17.46 to 17.89 | 2.90 | 0.04 | 0.533 | O 94% |
| 148 | 17.55 to 17.93 | 2.89 | 0.03 | 0.531 | O 94% |
| 149 | 17.63 to 18.07 | 2.88 | 0.02 | 0.528 | O 94% |
| 150 | 17.69 to 18.14 | 2.85 | 0.02 | 0.525 | O 94% |
| 151 | 17.81 to 18.21 | 2.82 | 0.02 | 0.522 | O 94% |
| 152 | 17.85 to 18.29 | 2.80 | 0.04 | 0.520 | O 94% |
| 153 | 17.87 to 18.67 | 2.79 | 0.03 | 0.514 | O 93% |
| 154 | 18.08 to 18.69 | 2.77 | 0.03 | 0.511 | O 93% |
| 155 | 18.11 to 18.74 | 2.76 | 0.03 | 0.508 | O 94% |
| 156 | 18.22 to 18.75 | 2.74 | 0.02 | 0.505 | O 94% |
| 157 | 18.28 to 18.85 | 2.73 | 0.02 | 0.503 | O 94% |
| 158 | 18.33 to 18.87 | 2.73 | 0.03 | 0.501 | O 94% |
| 159 | 18.48 to 18.92 | 2.73 | 0.03 | 0.498 | O 95% |
| 160 | 18.50 to 18.93 | 2.73 | 0.03 | 0.497 | O 96% |
| 161 | 18.62 to 18.95 | 2.75 | 0.04 | 0.495 | O 97% |
| 162 | 18.64 to 18.99 | 2.73 | 0.05 | 0.494 | O 96% |
| 163 | 18.74 to 19.02 | 2.73 | 0.05 | 0.492 | O 97% |
| 164 | 18.79 to 19.04 | 2.72 | 0.03 | 0.491 | O 97% |
| 165 | 18.83 to 19.06 | 2.73 | 0.04 | 0.490 | O 97% |
| 166 | 18.83 to 19.10 | 2.74 | 0.04 | 0.488 | O 97% |
| 167 | 18.90 to 19.11 | 2.73 | 0.04 | 0.487 | O 97% |
| 168 | 18.93 to 19.15 | 2.73 | 0.05 | 0.486 | O 97% |
| 169 | 18.98 to 19.24 | 2.71 | 0.06 | 0.485 | O 97% |
| 170 | 19.01 to 19.25 | 2.71 | 0.04 | 0.483 | O 97% |
| 171 | 19.12 to 19.29 | 2.69 | 0.05 | 0.481 | O 97% |
| 172 | 19.14 to 19.38 | 2.70 | 0.06 | 0.479 | O 97% |
| 173 | 19.18 to 19.40 | 2.70 | 0.06 | 0.478 | O 97% |
| 174 | 19.20 to 19.42 | 2.68 | 0.06 | 0.477 | O 97% |
| 175 | 19.23 to 19.46 | 2.68 | 0.05 | 0.476 | O 97% |
| 176 | 19.27 to 19.50 | 2.66 | 0.05 | 0.474 | O 96% |
| 177 | 19.29 to 19.64 | 2.63 | 0.05 | 0.472 | O 96% |
| 178 | 19.34 to 19.66 | 2.63 | 0.04 | 0.471 | O 96% |
| 179 | 19.41 to 19.72 | 2.61 | 0.06 | 0.469 | O 96% |
| 180 | 19.43 to 19.76 | 2.63 | 0.09 | 0.467 | O 96% |

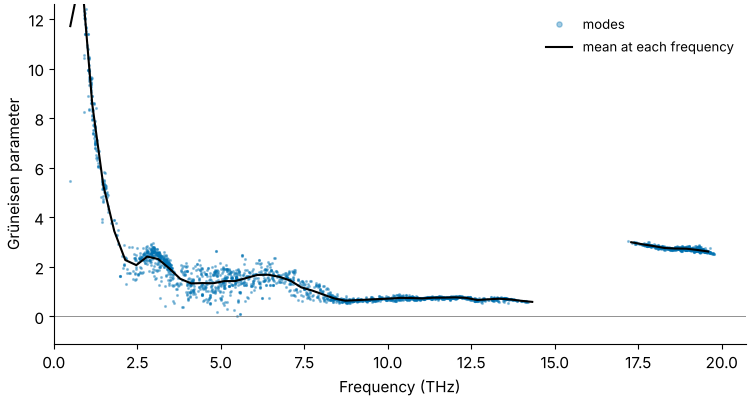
The volume Grüneisen parameters of 2,500 modes of ordering F1-240 picked at random from the mesh, of which 15 lie outside the plot. A positive one softens as the crystal swells. Modes with a negative one hold 0.1% of the heat capacity at 300 K.

#### Expansion to first order

Warming at a fixed cell builds up a thermal pressure, positive in compression, whose slope with temperature is Σ c·γᵢ/V over the modes, where c is a mode's heat capacity. Letting the cell yield turns that into α = S·Σ c·γ/V. At 300 K, Cv = 2.4083 k per atom and V = 12.658 Å³ per atom, so Cv/V = 2.6268 MPa/K.

| Direction | γ, weighted by heat capacity | Thermal pressure's slope (MPa/K) | α (10⁻⁶/K) |
| --- | --- | --- | --- |
| xx | 2.098 | 5.510 | 9.08 |
| yy | 2.069 | 5.435 | 8.67 |
| zz | 2.187 | 5.746 | 10.24 |
| yz | 0.000 | 0.000 | 0.00 |
| xz | 0.000 | 0.000 | 0.00 |
| xy | 0.000 | 0.000 | 0.00 |

The first three add up to a volume coefficient of 28.0×10⁻⁶/K, and the shears are engineering strains. The tensor's principal values are 8.7, 9.1, 10.2×10⁻⁶/K. Zero-point motion alone swells the static cell by 0.65% in volume. The heat capacity at constant pressure adds T·V·α·C·α, which is 0.0429 k per atom at 300 K.

| T (K) | γ = αBV/Cv | α along a (10⁻⁶/K) | along b | along c | α volume | Volume over the static one (%) | Cp (J/(K mol of atoms)) |
| --- | --- | --- | --- | --- | --- | --- | --- |
| 30 | 6.484 | 2.42 | 2.85 | 3.72 | 8.99 | 0.666 | 2.104 |
| 40 | 5.220 | 3.08 | 3.54 | 4.45 | 11.06 | 0.676 | 3.217 |
| 50 | 4.447 | 3.62 | 4.09 | 5.02 | 12.72 | 0.688 | 4.346 |
| 75 | 3.417 | 4.62 | 5.10 | 6.08 | 15.81 | 0.724 | 7.035 |
| 100 | 2.893 | 5.35 | 5.83 | 6.85 | 18.02 | 0.767 | 9.486 |
| 125 | 2.591 | 5.95 | 6.42 | 7.47 | 19.84 | 0.814 | 11.670 |
| 150 | 2.411 | 6.48 | 6.94 | 8.02 | 21.44 | 0.866 | 13.577 |
| 200 | 2.230 | 7.39 | 7.84 | 8.96 | 24.20 | 0.980 | 16.616 |
| 250 | 2.154 | 8.12 | 8.55 | 9.69 | 26.36 | 1.107 | 18.805 |
| 300 | 2.118 | 8.67 | 9.08 | 10.24 | 28.00 | 1.243 | 20.381 |
| 350 | 2.099 | 9.08 | 9.48 | 10.65 | 29.21 | 1.386 | 21.533 |
| 400 | 2.088 | 9.39 | 9.77 | 10.96 | 30.12 | 1.534 | 22.397 |
| 450 | 2.081 | 9.62 | 10.00 | 11.19 | 30.80 | 1.687 | 23.063 |
| 500 | 2.077 | 9.80 | 10.17 | 11.36 | 31.33 | 1.842 | 23.590 |
| 600 | 2.072 | 10.05 | 10.41 | 11.61 | 32.06 | 2.159 | 24.375 |
| 700 | 2.069 | 10.21 | 10.56 | 11.76 | 32.53 | 2.482 | 24.939 |
| 800 | 2.067 | 10.31 | 10.66 | 11.87 | 32.85 | 2.809 | 25.378 |
| 900 | 2.066 | 10.39 | 10.73 | 11.95 | 33.07 | 3.139 | 25.739 |
| 1000 | 2.065 | 10.45 | 10.79 | 12.00 | 33.23 | 3.471 | 26.050 |

Under 30 K the mesh is too coarse for the few modes that count.

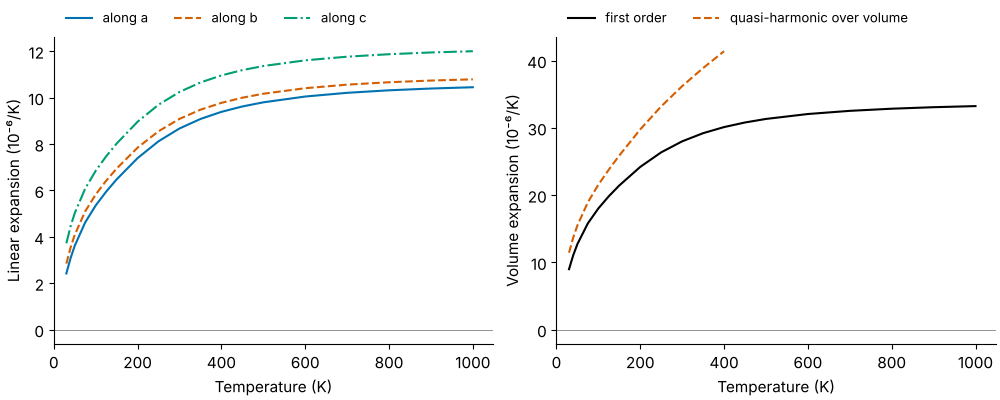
The coefficients of thermal expansion of ordering F1-240, along the conventional cell's axes to first order (left) and of its volume (right). The quasi-harmonic curve ends where its least free energy leaves the volumes in the fit, or at 1,000 K.

#### The quasi-harmonic approximation over volume

At each of these volumes the cell's shape and the atoms were relaxed in the static potential, and the phonons were calculated again. Energies are in meV per atom, the static one being measured from the static minimum.

| Change (%) | Volume (Å³/atom) | Static energy | Static pressure (GPa) | Lowest mode (THz) | Mean (THz) | Phonons' free energy at 0 K | 300 K | 600 K | 900 K | In the fit |
| --- | --- | --- | --- | --- | --- | --- | --- | --- | --- | --- |
| −3.5 | 12.215 | 10.30 | 7.710 | 0.53 | 10.022 | 62.17 | 28.67 | −66.30 | −198.50 | yes |
| −2.0 | 12.405 | 3.26 | 4.213 | 0.51 | 9.770 | 60.61 | 26.00 | −70.83 | −205.04 | yes |
| −1.0 | 12.531 | 0.80 | 2.045 | 0.50 | 9.603 | 59.57 | 24.15 | −73.99 | −209.62 | yes |
| 0.0 | 12.658 | 0.00 | 0.000 | 0.47 | 9.436 | 58.54 | 22.24 | −77.30 | −214.43 | yes |
| 1.0 | 12.785 | 0.77 | −1.931 | 0.42 | 9.271 | 57.51 | 20.21 | −80.84 | −219.58 | yes |
| 2.0 | 12.911 | 3.02 | −3.746 | 0.19 | 9.107 | 56.50 | 18.04 | −84.70 | −225.22 | yes |
| 3.5 | 13.101 | 8.88 | −6.036 | 0.31 | 8.896 | 55.19 | 16.13 | −87.84 | −229.73 | no |
| 5.0 | 13.291 | 17.17 | −7.953 | 0.40 | 8.719 | 54.09 | 15.38 | −88.75 | −230.91 | no |
| 7.0 | 13.544 | 31.66 | −10.341 | 0.39 | 8.465 | 52.51 | 13.24 | −92.25 | −235.93 | no |
| 9.5 | 13.861 | 54.74 | −12.963 | 0.35 | 8.147 | 50.54 | 10.33 | −97.17 | −243.03 | no |

Modes that are imaginary or under 0.1 THz are left out of the sums, and take their entropy with them. So the fit uses the longest run of volumes round the static one in which a real lowest mode keeps a third of its frequency, the share that is left out changes by under 0.05%, the cell relaxed, and the results lie on smooth curves.

The static energy is fitted by a third-order Birch–Murnaghan curve, which gives the calculated pressures within 0.01 GPa, and the phonons' free energy by a parabola, which misses it at 300 K by at most 0.032 meV per atom. Their sum F is least at the equilibrium volume. There B = V·∂²F/∂V², α = (∂s/∂V)/B with s the entropy, and Cp = Cv + T·V·B·α².

| T (K) | Volume (Å³/atom) | B (GPa) | α volume (10⁻⁶/K) | The same to first order | Cp (J/(K mol of atoms)) |
| --- | --- | --- | --- | --- | --- |
| 0 | 12.7422 | 193.1 | 0.0 | 0.0 | 0.000 |
| 50 | 12.7478 | 191.3 | 15.5 | 12.7 | 4.433 |
| 75 | 12.7533 | 189.9 | 18.9 | 15.8 | 7.133 |
| 100 | 12.7598 | 188.5 | 21.5 | 18.0 | 9.600 |
| 125 | 12.7671 | 187.0 | 23.8 | 19.8 | 11.809 |
| 150 | 12.7749 | 185.4 | 25.9 | 21.4 | 13.746 |
| 200 | 12.7929 | 182.0 | 29.8 | 24.2 | 16.847 |
| 250 | 12.8130 | 178.5 | 33.2 | 26.4 | 19.096 |
| 300 | 12.8353 | 174.7 | 36.2 | 28.0 | 20.733 |
| 350 | 12.8593 | 170.9 | 38.9 | 29.2 | 21.955 |
| 400 | 12.8853 | 166.9 | 41.4 | 30.1 | 22.903 |

By 450 K the least free energy has left the volumes in the fit, and no value is given.

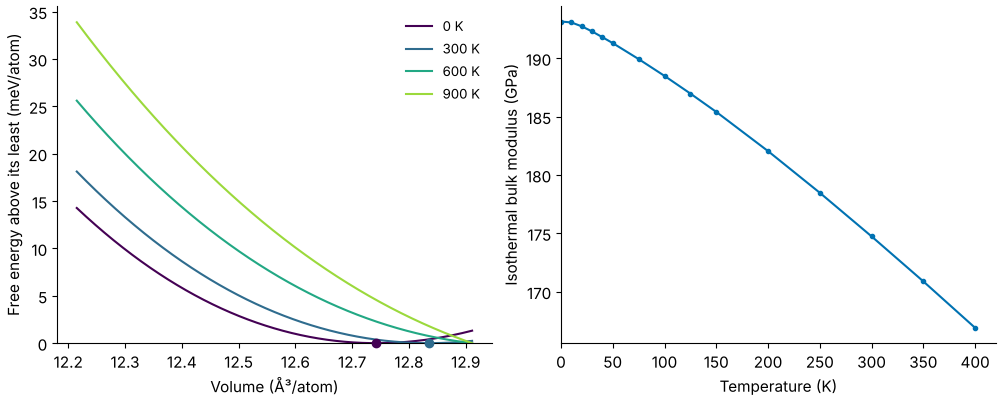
The fitted quasi-harmonic free energy of ordering F1-240 against volume, each curve measured from its own lowest value, with a dot on each minimum that lies inside the range (left). The bulk modulus is the curvature at the minimum (right).

#### Error bars

The first-order calculation was repeated with a supercell of 1440 atoms, a mesh of 6×6×4 and strains of ±1.0%. Its lowest mode is 0.54 THz. At 300 K the two runs give the following.

| Run | α along a (10⁻⁶/K) | along b | along c | α volume | γ = αBV/Cv | Static B (GPa) | Cp (J/(K mol of atoms)) | Entropy (J/(K mol of atoms)) |
| --- | --- | --- | --- | --- | --- | --- | --- | --- |
| Main | 8.67 | 9.08 | 10.24 | 28.00 | 2.12 | 198.72 | 20.38 | 23.71 |
| Repeated | 8.28 | 8.84 | 10.47 | 27.59 | 2.09 | 198.65 | 20.37 | 23.71 |

The fit over volume was repeated without an outer volume.

| Fit | B (GPa) | α volume (10⁻⁶/K) |
| --- | --- | --- |
| All volumes | 174.73 | 36.20 |
| Without the smallest | 171.51 | 37.63 |

| Value | Source | Arithmetic | Change |
| --- | --- | --- | --- |
| Volume expansion, first order (10⁻⁶/K) | supercell, mesh and strain | 27.59 − 28.00 | −0.41 |
| Volume expansion, first order (10⁻⁶/K) | the two theories | 36.20 − 28.00 | 8.20 |
| Volume expansion, quasi-harmonic over volume (10⁻⁶/K) | the two theories | 28.00 − 36.20 | −8.20 |
| Volume expansion, quasi-harmonic over volume (10⁻⁶/K) | the fit's range | 37.63 − 36.20 | 1.43 |
| Grüneisen parameter, αBV/Cv | supercell, mesh and strain | 2.09 − 2.12 | −0.03 |
| Grüneisen parameter, αBV/Cv | the two theories | 8.20 × 0.0757, which is BV/Cv in 10⁶ K | 0.62 |
| Cp (J/(K mol of atoms)) | supercell, mesh and strain | 20.37 − 20.38 | −0.01 |
| Cp (J/(K mol of atoms)) | the expansion's bar | 2 × 8.21/28.00 × 0.36, which is Cp − Cv | 0.21 |
| Vibrational entropy (J/(K mol of atoms)) | supercell, mesh and strain | 23.71 − 23.71 | 0.00 |
| Static bulk modulus (GPa) | supercell, mesh and strain | 198.65 − 198.72 | −0.07 |
| Bulk modulus, quasi-harmonic over volume (GPa) | the fit's range | 171.51 − 174.73 | −3.22 |

A value's bar is the root of the sum of the squares of its changes, and at least one in the last place that is printed.

### Ordering F1-34

The ordering (Pmm2, 60 atoms) was taken from DFT and relaxed again in the learned potential, since phonons need a structure at rest in the forces that are used. Its volume went from 12.760 to 12.662 Å³ per atom, a change of −0.8%, and the furthest that an atom moved within the cell was 0.053 Å. The conventional cell is then a = 7.969, b = 7.974 and c = 11.955 Å, with α = 90.0°, β = 90.0° and γ = 90.0°.

The force constants come from moving each of the 60 atoms of the primitive cell by ±0.02 Å along three axes, in a supercell of 3420 atoms whose shortest repeat is 37.4 Å. On a mesh of 8×8×4 wave vectors, which avoids Γ, the frequencies reach 20.10 THz and average 9.44 THz. The lowest is 0.48 THz, so none is imaginary.

The mesh's modes are spread as follows, per atom of the crystal. Each mode is divided among the elements by their shares of its kinetic energy.

| Frequency (THz) | All | Mo | Sr | Ba | Pb | O |
| --- | --- | --- | --- | --- | --- | --- |
| 0.00 to 0.67 | 0.0010 | 0.0003 | 0.0001 | 0.0001 | 0.0004 | 0.0001 |
| 0.67 to 1.34 | 0.1375 | 0.0044 | 0.0018 | 0.0018 | 0.1281 | 0.0014 |
| 1.34 to 2.01 | 0.0776 | 0.0058 | 0.0030 | 0.0039 | 0.0622 | 0.0027 |
| 2.01 to 2.68 | 0.0578 | 0.0129 | 0.0163 | 0.0195 | 0.0013 | 0.0078 |
| 2.68 to 3.35 | 0.2474 | 0.0206 | 0.1224 | 0.0820 | 0.0021 | 0.0203 |
| 3.35 to 4.02 | 0.1484 | 0.0219 | 0.0387 | 0.0555 | 0.0008 | 0.0315 |
| 4.02 to 4.69 | 0.1271 | 0.0505 | 0.0059 | 0.0154 | 0.0005 | 0.0548 |
| 4.69 to 5.36 | 0.1557 | 0.0675 | 0.0040 | 0.0094 | 0.0006 | 0.0742 |
| 5.36 to 6.03 | 0.1138 | 0.0530 | 0.0018 | 0.0054 | 0.0004 | 0.0532 |
| 6.03 to 6.70 | 0.1003 | 0.0516 | 0.0014 | 0.0022 | 0.0005 | 0.0445 |
| 6.70 to 7.37 | 0.1073 | 0.0581 | 0.0019 | 0.0027 | 0.0007 | 0.0438 |
| 7.37 to 8.04 | 0.0615 | 0.0315 | 0.0005 | 0.0005 | 0.0003 | 0.0285 |
| 8.04 to 8.71 | 0.1396 | 0.0562 | 0.0007 | 0.0007 | 0.0005 | 0.0814 |
| 8.71 to 9.38 | 0.1307 | 0.0272 | 0.0003 | 0.0003 | 0.0003 | 0.1027 |
| 9.38 to 10.05 | 0.0866 | 0.0128 | 0.0001 | 0.0000 | 0.0001 | 0.0736 |
| 10.05 to 10.72 | 0.1197 | 0.0131 | 0.0000 | 0.0000 | 0.0003 | 0.1062 |
| 10.72 to 11.39 | 0.1611 | 0.0197 | 0.0001 | 0.0000 | 0.0004 | 0.1409 |
| 11.39 to 12.06 | 0.1738 | 0.0250 | 0.0004 | 0.0001 | 0.0002 | 0.1482 |
| 12.06 to 12.73 | 0.0939 | 0.0120 | 0.0003 | 0.0001 | 0.0000 | 0.0816 |
| 12.73 to 13.40 | 0.0874 | 0.0143 | 0.0002 | 0.0001 | 0.0001 | 0.0728 |
| 13.40 to 14.07 | 0.0656 | 0.0131 | 0.0001 | 0.0000 | 0.0001 | 0.0523 |
| 14.07 to 14.74 | 0.0062 | 0.0015 | 0.0000 | 0.0000 | 0.0000 | 0.0048 |
| 16.75 to 17.42 | 0.0083 | 0.0006 | 0.0000 | 0.0000 | 0.0000 | 0.0077 |
| 17.42 to 18.09 | 0.1432 | 0.0087 | 0.0000 | 0.0000 | 0.0000 | 0.1346 |
| 18.09 to 18.76 | 0.1785 | 0.0083 | 0.0000 | 0.0000 | 0.0000 | 0.1702 |
| 18.76 to 19.43 | 0.1329 | 0.0041 | 0.0000 | 0.0000 | 0.0000 | 0.1288 |
| 19.43 to 20.10 | 0.1370 | 0.0055 | 0.0000 | 0.0000 | 0.0000 | 0.1315 |

#### Heat capacity and entropy

With x = hν/kT, a mode adds k·x²eˣ/(eˣ − 1)² to the heat capacity, k[x/(eˣ − 1) − ln(1 − e⁻ˣ)] to the entropy, and hν/2 + kT ln(1 − e⁻ˣ) to the free energy. These are averaged over the mesh, and given per atom. The mean square frequency is 122.20 THz², which corresponds to a Debye temperature of (h/k)·√(5⟨ν²⟩/3) = 685 K.

| T (K) | Free energy (meV) | Energy (meV) | Entropy (k) | Cv (k) | Cv (J/(g K)) |
| --- | --- | --- | --- | --- | --- |
| 0 | 58.56 | 58.56 | 0.0000 | 0.0000 | 0.0000 |
| 30 | 58.46 | 58.79 | 0.1294 | 0.2497 | 0.0360 |
| 40 | 58.31 | 59.07 | 0.2195 | 0.3839 | 0.0554 |
| 50 | 58.08 | 59.45 | 0.3197 | 0.5196 | 0.0750 |
| 75 | 57.10 | 60.93 | 0.5922 | 0.8415 | 0.1215 |
| 100 | 55.52 | 63.06 | 0.8751 | 1.1340 | 0.1637 |
| 125 | 53.33 | 65.79 | 1.1567 | 1.3940 | 0.2012 |
| 150 | 50.54 | 69.04 | 1.4314 | 1.6200 | 0.2338 |
| 200 | 43.24 | 76.83 | 1.9491 | 1.9770 | 0.2854 |
| 250 | 33.81 | 85.93 | 2.4191 | 2.2300 | 0.3219 |
| 300 | 22.46 | 95.94 | 2.8424 | 2.4083 | 0.3476 |
| 350 | 9.38 | 106.61 | 3.2237 | 2.5354 | 0.3660 |
| 400 | −5.27 | 117.74 | 3.5686 | 2.6276 | 0.3793 |
| 450 | −21.33 | 129.22 | 3.8822 | 2.6960 | 0.3892 |
| 500 | −38.68 | 140.95 | 4.1691 | 2.7477 | 0.3966 |
| 600 | −76.85 | 164.96 | 4.6769 | 2.8191 | 0.4069 |
| 700 | −119.09 | 189.46 | 5.1151 | 2.8644 | 0.4135 |
| 800 | −164.86 | 214.28 | 5.4997 | 2.8948 | 0.4179 |
| 900 | −213.75 | 239.33 | 5.8420 | 2.9161 | 0.4209 |
| 1000 | −265.44 | 264.53 | 6.1501 | 2.9316 | 0.4232 |

#### Stiffness

The cell was strained by ±0.6% in each of the six Voigt directions, with shears as engineering strains, and its atoms were relaxed each time. x, y and z are the Cartesian axes in which the conventional cell's unit vectors are a = (1.000, 0.000, 0.000), b = (0.000, 1.000, 0.000), c = (0.000, 0.000, 1.000). Stresses are in GPa, and positive in tension.

| Strain | xx | yy | zz | yz | xz | xy | Energy (meV/atom) | Largest shift (Å) |
| --- | --- | --- | --- | --- | --- | --- | --- | --- |
| +xx | 1.878 | 0.769 | 0.765 | 0.000 | 0.000 | 0.000 | 0.451 | 0.022 |
| −xx | −2.038 | −0.802 | −0.792 | 0.000 | 0.000 | 0.000 | 0.477 | 0.018 |
| +yy | 0.769 | 1.834 | 0.759 | 0.000 | 0.000 | 0.000 | 0.442 | 0.029 |
| −yy | −0.802 | −2.009 | −0.788 | 0.000 | 0.000 | 0.000 | 0.469 | 0.025 |
| +zz | 0.768 | 0.763 | 1.922 | 0.000 | 0.000 | 0.000 | 0.464 | 0.010 |
| −zz | −0.790 | −0.785 | −2.077 | 0.000 | 0.000 | 0.000 | 0.488 | 0.010 |
| +yz | 0.000 | −0.002 | −0.002 | 0.441 | 0.000 | 0.000 | 0.107 | 0.005 |
| −yz | 0.000 | −0.002 | −0.002 | −0.441 | 0.000 | 0.000 | 0.107 | 0.005 |
| +xz | −0.002 | 0.000 | −0.002 | 0.000 | 0.444 | 0.000 | 0.107 | 0.004 |
| −xz | −0.002 | 0.000 | −0.002 | 0.000 | −0.444 | 0.000 | 0.107 | 0.004 |
| +xy | −0.002 | −0.002 | −0.001 | 0.000 | 0.000 | 0.445 | 0.108 | 0.002 |
| −xy | −0.002 | −0.002 | −0.001 | 0.000 | 0.000 | −0.445 | 0.108 | 0.002 |

Each column of the stiffness is the difference between two such stresses over 0.012. So C₁₁ = (1.878 − (−2.038))/0.012 = 326.3 GPa. Making the matrix symmetric and giving it the relaxed structure's symmetry changes no entry by more than 0.1 GPa.

| C (GPa) | xx | yy | zz | yz | xz | xy |
| --- | --- | --- | --- | --- | --- | --- |
| xx | 326.3 | 130.9 | 129.8 | 0.0 | 0.0 | 0.0 |
| yy | 130.9 | 320.3 | 128.9 | 0.0 | 0.0 | 0.0 |
| zz | 129.8 | 128.9 | 333.3 | 0.0 | 0.0 | 0.0 |
| yz | 0.0 | 0.0 | 0.0 | 73.6 | 0.0 | 0.0 |
| xz | 0.0 | 0.0 | 0.0 | 0.0 | 74.0 | 0.0 |
| xy | 0.0 | 0.0 | 0.0 | 0.0 | 0.0 | 74.2 |

Its least eigenvalue is 73.6 GPa, so it resists every strain. Its inverse is the compliance S, and one over the sum of S's upper left nine entries is the static bulk modulus under even pressure, 195.4 GPa.

#### Grüneisen parameters

The force constants were calculated again in each of the twelve strained cells. A mode with eigenvector e and angular frequency ω then has γᵢ = −⟨e|∂D/∂εᵢ|e⟩/(2ω²) = −∂ln ω/∂εᵢ, where D is the dynamical matrix, and its volume parameter is the mean of γ along x, y and z. The optical modes at Γ are these. Each tensor is given the relaxed structure's symmetry, since a supercell can have less. Modes within 0.005 THz share their mean. No separate long-range electric term is added to the phonons, so the splitting of longitudinal from transverse optical modes is missing at Γ and rough near it.

| Mode | THz | Mostly | γ xx | γ yy | γ zz | γ volume |
| --- | --- | --- | --- | --- | --- | --- |
| 4 | 0.80 | Pb 96% | 11.49 | 7.11 | 2.64 | 7.08 |
| 5 | 0.82 | Pb 93% | 18.53 | 1.27 | 25.55 | 15.12 |
| 6 | 0.86 | Pb 92% | 4.27 | 14.99 | 25.84 | 15.03 |
| 7 | 1.02 | Pb 93% | 13.78 | 2.54 | 17.31 | 11.21 |
| 8 | 1.10 | Pb 77% | 8.69 | 6.87 | 5.57 | 7.05 |
| 9 | 1.11 | Pb 94% | 5.56 | 8.11 | 13.28 | 8.98 |
| 10 | 1.23 | Pb 85% | 7.33 | 1.17 | 10.97 | 6.49 |
| 11 | 1.25 | Pb 81% | 2.57 | 8.34 | 11.11 | 7.34 |
| 12 | 1.36 | Pb 93% | 5.16 | 3.79 | 4.30 | 4.42 |
| 13 | 1.52 | Pb 91% | 3.28 | 4.00 | 5.70 | 4.33 |
| 14 | 1.55 | Pb 85% | 5.93 | 3.25 | 6.14 | 5.11 |
| 15 | 1.78 | Pb 89% | 2.40 | 1.75 | 3.16 | 2.44 |
| 16 | 2.53 | O 99% | −5.30 | −5.45 | 6.29 | −1.49 |
| 17 | 2.58 | Sr 49% | 2.13 | 1.42 | 1.54 | 1.70 |
| 18 | 2.59 | Sr 40% | 1.38 | 1.83 | 1.49 | 1.56 |
| 19 | 2.72 | Sr 36% | 2.05 | 1.48 | 1.60 | 1.71 |
| 20 | 2.73 | Sr 46% | 1.71 | 2.15 | 1.81 | 1.89 |
| 21 | 2.77 | O 91% | −3.79 | −4.46 | 4.37 | −1.29 |
| 22 | 2.88 | Sr 62% | 2.22 | 2.14 | 3.42 | 2.59 |
| 23 | 2.92 | Sr 74% | 2.80 | 3.08 | 3.03 | 2.97 |
| 24 | 2.98 | Sr 84% | 3.02 | 2.48 | 3.22 | 2.91 |
| 25 | 3.00 | Sr 74% | 2.39 | 2.34 | 3.22 | 2.65 |
| 26 | 3.06 | Sr 48% | 2.29 | 2.50 | 2.92 | 2.57 |
| 27 | 3.07 | Sr 55% | 2.32 | 2.83 | 2.98 | 2.71 |
| 28 | 3.08 | Ba 46% | 2.25 | 2.17 | 2.73 | 2.38 |
| 29 | 3.08 | Ba 60% | 2.25 | 2.17 | 2.73 | 2.38 |
| 30 | 3.22 | Ba 58% | 2.56 | 2.23 | 2.66 | 2.48 |
| 31 | 3.27 | Sr 68% | 2.20 | 3.19 | 2.37 | 2.59 |
| 32 | 3.36 | Ba 71% | 1.94 | 2.21 | 2.14 | 2.10 |
| 33 | 3.40 | Ba 53% | 2.08 | 1.84 | 2.78 | 2.23 |
| 34 | 3.47 | Sr 45% | 3.01 | 1.56 | 1.81 | 2.13 |
| 35 | 3.58 | O 77% | −0.52 | −2.39 | 3.65 | 0.24 |
| 36 | 3.62 | Mo 29% | 1.10 | 1.49 | 2.36 | 1.65 |
| 37 | 3.63 | Ba 36% | 1.10 | 1.49 | 2.36 | 1.65 |
| 38 | 3.66 | Mo 37% | 1.35 | 1.79 | 1.90 | 1.68 |
| 39 | 3.70 | Sr 75% | 1.79 | 1.51 | 3.03 | 2.11 |
| 40 | 3.80 | Sr 33% | 2.01 | 1.31 | 1.32 | 1.55 |
| 41 | 3.83 | O 64% | 0.05 | 0.98 | 0.12 | 0.38 |
| 42 | 3.83 | O 59% | 1.03 | 0.02 | 0.50 | 0.52 |
| 43 | 3.85 | Mo 72% | 0.26 | 0.17 | 0.83 | 0.42 |
| 44 | 3.86 | Ba 62% | 1.51 | 1.84 | 2.04 | 1.80 |
| 45 | 3.96 | Ba 46% | 1.40 | 2.13 | 1.32 | 1.62 |
| 46 | 3.97 | Ba 31% | 1.84 | 1.24 | 0.98 | 1.35 |
| 47 | 3.99 | Ba 43% | 1.66 | 1.46 | 1.23 | 1.45 |
| 48 | 4.05 | Mo 43% | 1.08 | 0.91 | 1.45 | 1.15 |
| 49 | 4.09 | Ba 37% | 1.50 | 1.29 | 1.52 | 1.44 |
| 50 | 4.18 | Mo 42% | 0.80 | 0.90 | 0.90 | 0.87 |
| 51 | 4.19 | O 68% | 0.74 | 0.33 | 0.41 | 0.49 |
| 52 | 4.19 | Mo 73% | 0.60 | 0.60 | 0.60 | 0.60 |
| 53 | 4.20 | Mo 58% | 0.67 | 0.72 | 1.25 | 0.88 |
| 54 | 4.44 | O 83% | 0.73 | 0.78 | −0.30 | 0.40 |
| 55 | 4.74 | O 89% | −0.28 | 1.19 | −0.23 | 0.23 |
| 56 | 4.78 | O 89% | 1.46 | −0.30 | −0.30 | 0.29 |
| 57 | 4.84 | O 94% | 0.73 | 0.71 | 0.04 | 0.49 |
| 58 | 4.86 | Mo 82% | −0.25 | −0.28 | −0.18 | −0.24 |
| 59 | 4.97 | Mo 80% | 0.06 | −0.10 | 0.18 | 0.04 |
| 60 | 5.12 | Mo 82% | 0.11 | 0.32 | 0.07 | 0.17 |
| 61 | 5.29 | Mo 84% | 0.17 | 0.25 | 0.11 | 0.18 |
| 62 | 5.48 | O 79% | 1.63 | 1.00 | 1.11 | 1.25 |
| 63 | 5.53 | Mo 90% | −0.19 | −0.22 | 0.48 | 0.02 |
| 64 | 5.96 | Mo 60% | 1.11 | 1.00 | 5.16 | 2.43 |
| 65 | 6.06 | Mo 61% | 0.99 | 1.04 | 4.89 | 2.31 |
| 66 | 6.61 | Mo 72% | 3.60 | 2.17 | 1.20 | 2.32 |
| 67 | 6.67 | Mo 71% | 2.35 | 3.53 | 1.26 | 2.38 |
| 68 | 6.69 | Mo 61% | 0.29 | 1.08 | 4.19 | 1.85 |
| 69 | 6.70 | Mo 60% | 1.29 | 0.31 | 4.16 | 1.92 |
| 70 | 6.87 | Mo 59% | 0.45 | 1.16 | 4.00 | 1.87 |
| 71 | 6.90 | Mo 59% | 1.01 | 0.36 | 3.93 | 1.77 |
| 72 | 7.07 | Mo 60% | 2.28 | 2.25 | 0.63 | 1.72 |
| 73 | 7.20 | Mo 60% | 0.67 | 3.79 | 1.03 | 1.83 |
| 74 | 7.23 | Mo 61% | 3.90 | 0.73 | 1.14 | 1.92 |
| 75 | 7.30 | Mo 63% | 2.66 | 2.02 | 0.75 | 1.81 |
| 76 | 7.45 | Mo 58% | 1.80 | 1.62 | 0.59 | 1.34 |
| 77 | 7.55 | Mo 98% | −0.57 | −0.62 | 4.87 | 1.22 |
| 78 | 7.55 | Mo 66% | 1.57 | 2.06 | 0.58 | 1.40 |
| 79 | 7.97 | Mo 68% | −0.51 | 4.79 | −0.32 | 1.32 |
| 80 | 7.98 | Mo 97% | −0.62 | −0.60 | 4.69 | 1.16 |
| 81 | 8.03 | Mo 66% | 4.74 | −0.25 | −0.24 | 1.42 |
| 82 | 8.11 | Mo 69% | −0.23 | 4.63 | −0.52 | 1.30 |
| 83 | 8.24 | Mo 80% | 4.33 | −0.58 | −0.55 | 1.07 |
| 84 | 8.41 | O 94% | 0.23 | 0.58 | −0.01 | 0.27 |
| 85 | 8.49 | O 80% | −0.34 | 2.00 | −0.43 | 0.41 |
| 86 | 8.57 | O 78% | 2.02 | −0.69 | −0.65 | 0.23 |
| 87 | 8.63 | O 95% | 0.87 | 0.31 | 0.18 | 0.45 |
| 88 | 8.69 | O 90% | −0.46 | 1.49 | −0.31 | 0.24 |
| 89 | 8.74 | O 94% | 2.05 | 0.02 | 0.09 | 0.72 |
| 90 | 8.82 | O 89% | 0.02 | 1.50 | 0.59 | 0.71 |
| 91 | 8.86 | O 91% | 1.00 | −0.02 | 0.92 | 0.63 |
| 92 | 8.90 | O 88% | −0.37 | −0.49 | 1.82 | 0.32 |
| 93 | 8.97 | O 91% | −0.18 | 0.16 | 1.12 | 0.37 |
| 94 | 9.00 | O 88% | 0.62 | −0.16 | 0.90 | 0.46 |
| 95 | 9.13 | O 96% | 1.21 | 0.26 | 0.35 | 0.61 |
| 96 | 9.17 | O 93% | 0.26 | 0.25 | 1.32 | 0.61 |
| 97 | 9.26 | O 96% | 0.52 | 0.10 | 1.21 | 0.61 |
| 98 | 9.43 | O 93% | 0.30 | 1.35 | 0.60 | 0.75 |
| 99 | 9.74 | O 89% | 0.38 | 0.31 | 1.35 | 0.68 |
| 100 | 9.79 | O 90% | 0.27 | 0.40 | 1.34 | 0.67 |
| 101 | 10.12 | O 99% | 1.11 | 1.26 | 0.08 | 0.82 |
| 102 | 10.18 | O 91% | 0.53 | 0.55 | 1.25 | 0.77 |
| 103 | 10.19 | O 98% | 0.10 | 1.06 | 1.37 | 0.84 |
| 104 | 10.22 | O 98% | 0.98 | −0.05 | 1.49 | 0.81 |
| 105 | 10.35 | O 98% | 1.07 | 1.35 | 0.43 | 0.95 |
| 106 | 10.39 | O 97% | 0.91 | 0.98 | 1.08 | 0.99 |
| 107 | 10.60 | O 98% | 1.09 | 1.36 | 0.33 | 0.93 |
| 108 | 10.75 | O 92% | 1.18 | 1.10 | 0.24 | 0.84 |
| 109 | 10.82 | O 98% | 1.03 | 0.91 | 0.56 | 0.83 |
| 110 | 10.87 | O 83% | −0.80 | 2.10 | 0.50 | 0.60 |
| 111 | 10.97 | O 84% | 1.91 | −0.91 | 0.71 | 0.57 |
| 112 | 11.01 | O 80% | −0.46 | 1.76 | 0.79 | 0.70 |
| 113 | 11.16 | O 86% | 1.34 | 0.72 | −0.28 | 0.59 |
| 114 | 11.17 | O 83% | 0.17 | 0.23 | 2.09 | 0.83 |
| 115 | 11.20 | O 77% | −0.47 | 2.07 | 0.57 | 0.72 |
| 116 | 11.22 | O 81% | 2.31 | −0.10 | 0.37 | 0.86 |
| 117 | 11.34 | O 82% | −0.09 | 2.15 | 0.55 | 0.87 |
| 118 | 11.38 | O 82% | 1.80 | −0.23 | 0.59 | 0.72 |
| 119 | 11.42 | O 79% | 1.81 | −0.08 | 0.44 | 0.72 |
| 120 | 11.52 | O 88% | 1.18 | 0.75 | 0.24 | 0.72 |
| 121 | 11.64 | O 84% | 0.94 | 1.41 | −0.04 | 0.77 |
| 122 | 11.66 | O 85% | 0.47 | 0.46 | 1.91 | 0.95 |
| 123 | 11.69 | O 78% | 1.60 | −0.16 | 0.89 | 0.78 |
| 124 | 11.74 | O 81% | 0.00 | 1.32 | 0.87 | 0.73 |
| 125 | 11.76 | O 87% | 0.97 | 1.02 | 0.09 | 0.69 |
| 126 | 11.80 | O 80% | 1.75 | −0.09 | 0.49 | 0.72 |
| 127 | 11.83 | O 81% | 0.13 | 1.83 | 0.63 | 0.86 |
| 128 | 11.93 | O 80% | 0.98 | −0.29 | 1.25 | 0.64 |
| 129 | 12.00 | O 79% | −0.31 | 1.14 | 1.27 | 0.70 |
| 130 | 12.29 | O 96% | 0.91 | 0.75 | 0.23 | 0.63 |
| 131 | 12.29 | O 86% | 0.07 | 1.07 | 1.14 | 0.76 |
| 132 | 12.31 | O 87% | 1.11 | 0.05 | 1.22 | 0.79 |
| 133 | 12.39 | O 94% | 1.08 | 1.04 | 0.01 | 0.71 |
| 134 | 12.43 | O 87% | 1.07 | −0.42 | 0.97 | 0.54 |
| 135 | 12.51 | O 88% | −0.34 | 1.08 | 0.94 | 0.56 |
| 136 | 12.70 | O 97% | 0.87 | 0.92 | 0.24 | 0.68 |
| 137 | 12.91 | O 83% | 0.46 | 0.37 | 0.33 | 0.39 |
| 138 | 13.23 | O 87% | 0.73 | 0.55 | 0.61 | 0.63 |
| 139 | 13.29 | O 87% | 0.53 | 0.63 | 0.54 | 0.57 |
| 140 | 13.39 | O 88% | 0.70 | 0.66 | 0.62 | 0.66 |
| 141 | 13.80 | O 78% | 0.81 | 0.73 | 0.31 | 0.62 |
| 142 | 13.87 | O 74% | 0.64 | 0.75 | 0.40 | 0.60 |
| 143 | 14.19 | O 76% | 0.52 | 0.37 | 0.62 | 0.50 |
| 144 | 14.28 | O 76% | 0.47 | 0.60 | 0.71 | 0.59 |
| 145 | 17.17 | O 92% | 1.39 | 1.48 | 6.48 | 3.12 |
| 146 | 17.40 | O 91% | 4.20 | 3.32 | 1.35 | 2.96 |
| 147 | 17.54 | O 93% | 1.23 | 1.44 | 6.27 | 2.98 |
| 148 | 17.54 | O 92% | 2.62 | 2.45 | 3.79 | 2.95 |
| 149 | 17.55 | O 93% | 2.62 | 2.45 | 3.79 | 2.95 |
| 150 | 17.61 | O 92% | 2.71 | 4.91 | 1.32 | 2.98 |
| 151 | 17.64 | O 92% | 4.15 | 3.73 | 1.23 | 3.03 |
| 152 | 17.77 | O 95% | 5.90 | 1.16 | 1.40 | 2.82 |
| 153 | 17.82 | O 91% | 4.12 | 3.11 | 1.16 | 2.80 |
| 154 | 17.88 | O 94% | 1.24 | 6.06 | 1.39 | 2.90 |
| 155 | 17.93 | O 95% | 5.99 | 1.39 | 1.49 | 2.96 |
| 156 | 17.94 | O 93% | 2.38 | 5.09 | 1.47 | 2.98 |
| 157 | 17.95 | O 94% | 2.38 | 5.09 | 1.47 | 2.98 |
| 158 | 17.95 | O 94% | 1.21 | 1.23 | 6.14 | 2.86 |
| 159 | 18.19 | O 94% | 5.06 | 1.11 | 1.38 | 2.52 |
| 160 | 18.28 | O 93% | 1.25 | 6.06 | 1.31 | 2.87 |
| 161 | 18.38 | O 98% | 1.20 | 3.43 | 3.74 | 2.79 |
| 162 | 18.44 | O 96% | 3.14 | 1.26 | 4.31 | 2.90 |
| 163 | 18.49 | O 98% | 1.56 | 1.78 | 5.63 | 2.99 |
| 164 | 18.61 | O 96% | 1.32 | 1.36 | 5.71 | 2.80 |
| 165 | 18.73 | O 97% | 1.48 | 3.27 | 2.94 | 2.56 |
| 166 | 18.80 | O 97% | 4.30 | 1.71 | 2.49 | 2.83 |
| 167 | 18.91 | O 100% | 2.42 | 3.82 | 1.72 | 2.65 |
| 168 | 19.06 | O 99% | 4.00 | 3.70 | 0.85 | 2.85 |
| 169 | 19.11 | O 97% | 1.33 | 3.79 | 1.73 | 2.28 |
| 170 | 19.19 | O 98% | 3.13 | 3.12 | 1.48 | 2.58 |
| 171 | 19.22 | O 97% | 3.95 | 1.10 | 1.70 | 2.25 |
| 172 | 19.26 | O 97% | 1.34 | 4.49 | 1.73 | 2.52 |
| 173 | 19.29 | O 99% | 3.34 | 3.93 | 1.15 | 2.81 |
| 174 | 19.34 | O 99% | 3.50 | 2.60 | 1.77 | 2.62 |
| 175 | 19.38 | O 96% | 4.94 | 1.60 | 1.62 | 2.72 |
| 176 | 19.57 | O 98% | 4.26 | 3.21 | 0.97 | 2.81 |
| 177 | 20.02 | O 98% | 1.65 | 1.53 | 4.88 | 2.69 |
| 178 | 20.03 | O 96% | 1.26 | 1.54 | 5.00 | 2.60 |
| 179 | 20.04 | O 96% | 1.52 | 1.29 | 5.00 | 2.60 |
| 180 | 20.07 | O 95% | 1.28 | 1.34 | 4.90 | 2.50 |

Over the whole mesh, with the branches numbered by frequency at each wave vector:

| Branch | Range (THz) | Mean γ | Its standard deviation | Heat capacity at 300 K (k) | Mostly |
| --- | --- | --- | --- | --- | --- |
| 1 | 0.48 to 1.00 | 10.76 | 2.53 | 0.998 | Pb 93% |
| 2 | 0.51 to 1.03 | 9.64 | 1.96 | 0.998 | Pb 92% |
| 3 | 0.80 to 1.07 | 9.40 | 0.99 | 0.998 | Pb 95% |
| 4 | 0.84 to 1.15 | 8.05 | 1.29 | 0.998 | Pb 94% |
| 5 | 0.87 to 1.18 | 7.36 | 1.41 | 0.997 | Pb 95% |
| 6 | 0.92 to 1.22 | 6.17 | 1.31 | 0.997 | Pb 93% |
| 7 | 1.02 to 1.28 | 6.09 | 1.01 | 0.997 | Pb 91% |
| 8 | 1.09 to 1.33 | 5.31 | 0.97 | 0.996 | Pb 93% |
| 9 | 1.19 to 1.41 | 4.44 | 0.74 | 0.996 | Pb 92% |
| 10 | 1.27 to 1.53 | 4.26 | 0.52 | 0.996 | Pb 89% |
| 11 | 1.32 to 1.56 | 3.93 | 0.48 | 0.995 | Pb 89% |
| 12 | 1.36 to 1.61 | 3.49 | 0.49 | 0.995 | Pb 89% |
| 13 | 1.52 to 2.51 | 2.55 | 1.03 | 0.991 | Ba 26% |
| 14 | 1.55 to 2.58 | 2.60 | 0.67 | 0.991 | Ba 28% |
| 15 | 1.77 to 2.67 | 2.12 | 0.43 | 0.988 | Ba 34% |
| 16 | 1.98 to 2.73 | 2.03 | 0.38 | 0.987 | Sr 34% |
| 17 | 2.26 to 2.80 | 2.23 | 0.28 | 0.985 | Sr 41% |
| 18 | 2.61 to 2.85 | 2.09 | 0.87 | 0.984 | Sr 46% |
| 19 | 2.68 to 2.87 | 2.29 | 0.49 | 0.983 | Sr 49% |
| 20 | 2.81 to 2.91 | 2.35 | 0.45 | 0.983 | Sr 53% |
| 21 | 2.85 to 2.97 | 2.40 | 0.39 | 0.982 | Sr 53% |
| 22 | 2.89 to 3.00 | 2.36 | 0.62 | 0.982 | Sr 56% |
| 23 | 2.91 to 3.02 | 2.35 | 0.54 | 0.981 | Sr 54% |
| 24 | 2.92 to 3.06 | 2.38 | 0.45 | 0.981 | Sr 53% |
| 25 | 2.95 to 3.10 | 2.38 | 0.39 | 0.980 | Sr 52% |
| 26 | 3.00 to 3.12 | 2.42 | 0.30 | 0.980 | Sr 56% |
| 27 | 3.01 to 3.21 | 2.25 | 0.51 | 0.979 | Sr 49% |
| 28 | 3.04 to 3.24 | 2.21 | 0.33 | 0.979 | Sr 46% |
| 29 | 3.09 to 3.28 | 2.19 | 0.37 | 0.978 | Sr 47% |
| 30 | 3.11 to 3.32 | 2.16 | 0.34 | 0.978 | Sr 42% |
| 31 | 3.13 to 3.37 | 2.12 | 0.28 | 0.977 | Sr 43% |
| 32 | 3.16 to 3.42 | 2.08 | 0.23 | 0.976 | Ba 45% |
| 33 | 3.19 to 3.45 | 1.99 | 0.44 | 0.976 | Ba 42% |
| 34 | 3.26 to 3.54 | 2.00 | 0.22 | 0.975 | Ba 47% |
| 35 | 3.30 to 3.58 | 1.83 | 0.44 | 0.975 | Ba 49% |
| 36 | 3.38 to 3.59 | 1.68 | 0.46 | 0.974 | Ba 50% |
| 37 | 3.44 to 4.33 | 1.25 | 0.72 | 0.971 | O 38% |
| 38 | 3.46 to 4.46 | 1.25 | 0.65 | 0.970 | O 38% |
| 39 | 3.50 to 4.50 | 1.48 | 0.59 | 0.968 | O 36% |
| 40 | 3.58 to 4.73 | 1.45 | 0.54 | 0.966 | O 39% |
| 41 | 3.65 to 4.75 | 1.37 | 0.53 | 0.964 | O 42% |
| 42 | 3.71 to 4.82 | 1.46 | 0.55 | 0.963 | O 43% |
| 43 | 3.76 to 4.88 | 1.46 | 0.45 | 0.962 | O 43% |
| 44 | 3.82 to 4.89 | 1.39 | 0.47 | 0.961 | O 42% |
| 45 | 3.94 to 4.96 | 1.37 | 0.44 | 0.959 | Mo 43% |
| 46 | 3.98 to 5.00 | 1.31 | 0.53 | 0.958 | Mo 45% |
| 47 | 4.04 to 5.04 | 1.45 | 0.50 | 0.957 | Mo 44% |
| 48 | 4.06 to 5.11 | 1.43 | 0.48 | 0.956 | O 45% |
| 49 | 4.10 to 5.12 | 1.38 | 0.41 | 0.954 | O 49% |
| 50 | 4.15 to 5.13 | 1.35 | 0.43 | 0.953 | O 55% |
| 51 | 4.24 to 5.17 | 1.25 | 0.41 | 0.952 | O 47% |
| 52 | 4.35 to 5.25 | 1.25 | 0.38 | 0.951 | O 48% |
| 53 | 4.36 to 5.26 | 1.30 | 0.30 | 0.949 | O 49% |
| 54 | 4.42 to 5.34 | 1.31 | 0.52 | 0.948 | Mo 49% |
| 55 | 4.75 to 5.37 | 1.37 | 0.52 | 0.946 | Mo 49% |
| 56 | 4.95 to 5.47 | 1.23 | 0.37 | 0.944 | Mo 46% |
| 57 | 5.05 to 5.53 | 1.26 | 0.39 | 0.942 | Mo 47% |
| 58 | 5.08 to 5.60 | 1.19 | 0.52 | 0.940 | O 47% |
| 59 | 5.10 to 5.63 | 1.30 | 0.38 | 0.939 | O 47% |
| 60 | 5.14 to 5.77 | 1.18 | 0.40 | 0.937 | Mo 48% |
| 61 | 5.38 to 5.85 | 1.22 | 0.48 | 0.935 | Mo 51% |
| 62 | 5.50 to 5.98 | 1.38 | 0.39 | 0.932 | O 50% |
| 63 | 5.57 to 6.01 | 1.23 | 0.41 | 0.930 | Mo 48% |
| 64 | 5.84 to 6.17 | 1.51 | 0.40 | 0.927 | O 51% |
| 65 | 5.96 to 6.26 | 1.65 | 0.49 | 0.924 | Mo 50% |
| 66 | 6.02 to 6.53 | 1.77 | 0.31 | 0.921 | Mo 55% |
| 67 | 6.13 to 6.55 | 1.63 | 0.37 | 0.919 | Mo 50% |
| 68 | 6.24 to 6.63 | 1.55 | 0.38 | 0.916 | O 48% |
| 69 | 6.32 to 6.71 | 1.62 | 0.30 | 0.914 | Mo 53% |
| 70 | 6.46 to 6.97 | 1.51 | 0.20 | 0.911 | Mo 51% |
| 71 | 6.50 to 6.99 | 1.55 | 0.13 | 0.908 | Mo 56% |
| 72 | 6.65 to 7.04 | 1.50 | 0.20 | 0.906 | Mo 58% |
| 73 | 6.70 to 7.18 | 1.38 | 0.26 | 0.902 | Mo 55% |
| 74 | 6.91 to 7.22 | 1.39 | 0.25 | 0.900 | Mo 54% |
| 75 | 6.97 to 7.30 | 1.39 | 0.24 | 0.898 | Mo 58% |
| 76 | 7.04 to 7.45 | 1.23 | 0.25 | 0.895 | Mo 55% |
| 77 | 7.15 to 7.67 | 1.03 | 0.18 | 0.891 | O 57% |
| 78 | 7.36 to 7.70 | 1.04 | 0.25 | 0.887 | O 49% |
| 79 | 7.49 to 7.98 | 1.06 | 0.27 | 0.881 | Mo 56% |
| 80 | 7.53 to 8.07 | 1.08 | 0.23 | 0.879 | Mo 56% |
| 81 | 7.94 to 8.26 | 0.87 | 0.14 | 0.871 | O 58% |
| 82 | 8.09 to 8.31 | 0.93 | 0.13 | 0.868 | Mo 55% |
| 83 | 8.16 to 8.40 | 0.83 | 0.12 | 0.866 | Mo 56% |
| 84 | 8.27 to 8.45 | 0.67 | 0.15 | 0.863 | O 57% |
| 85 | 8.34 to 8.54 | 0.69 | 0.13 | 0.861 | O 61% |
| 86 | 8.42 to 8.60 | 0.61 | 0.13 | 0.859 | O 64% |
| 87 | 8.49 to 8.68 | 0.59 | 0.10 | 0.857 | O 67% |
| 88 | 8.56 to 8.77 | 0.60 | 0.09 | 0.855 | O 70% |
| 89 | 8.62 to 8.88 | 0.58 | 0.08 | 0.853 | O 72% |
| 90 | 8.64 to 8.91 | 0.58 | 0.10 | 0.850 | O 75% |
| 91 | 8.68 to 8.95 | 0.61 | 0.08 | 0.848 | O 73% |
| 92 | 8.72 to 9.04 | 0.62 | 0.09 | 0.846 | O 76% |
| 93 | 8.78 to 9.13 | 0.60 | 0.07 | 0.844 | O 80% |
| 94 | 8.91 to 9.27 | 0.59 | 0.08 | 0.841 | O 81% |
| 95 | 9.01 to 9.32 | 0.65 | 0.07 | 0.838 | O 82% |
| 96 | 9.16 to 9.49 | 0.63 | 0.08 | 0.834 | O 84% |
| 97 | 9.23 to 9.57 | 0.65 | 0.06 | 0.831 | O 85% |
| 98 | 9.38 to 9.72 | 0.69 | 0.08 | 0.828 | O 85% |
| 99 | 9.45 to 9.81 | 0.68 | 0.07 | 0.824 | O 85% |
| 100 | 9.56 to 10.01 | 0.71 | 0.09 | 0.819 | O 86% |
| 101 | 9.68 to 10.11 | 0.73 | 0.08 | 0.814 | O 89% |
| 102 | 9.79 to 10.21 | 0.71 | 0.08 | 0.810 | O 85% |
| 103 | 9.85 to 10.39 | 0.71 | 0.09 | 0.805 | O 87% |
| 104 | 10.05 to 10.49 | 0.76 | 0.12 | 0.801 | O 88% |
| 105 | 10.10 to 10.55 | 0.79 | 0.12 | 0.798 | O 89% |
| 106 | 10.21 to 10.61 | 0.76 | 0.11 | 0.795 | O 89% |
| 107 | 10.27 to 10.70 | 0.79 | 0.09 | 0.792 | O 89% |
| 108 | 10.47 to 10.76 | 0.75 | 0.06 | 0.790 | O 89% |
| 109 | 10.51 to 10.84 | 0.72 | 0.06 | 0.788 | O 89% |
| 110 | 10.61 to 10.89 | 0.75 | 0.08 | 0.786 | O 89% |
| 111 | 10.67 to 10.96 | 0.73 | 0.07 | 0.784 | O 88% |
| 112 | 10.76 to 11.06 | 0.74 | 0.05 | 0.781 | O 89% |
| 113 | 10.81 to 11.14 | 0.75 | 0.04 | 0.778 | O 88% |
| 114 | 10.93 to 11.16 | 0.75 | 0.05 | 0.775 | O 87% |
| 115 | 11.02 to 11.19 | 0.74 | 0.04 | 0.773 | O 86% |
| 116 | 11.07 to 11.28 | 0.72 | 0.04 | 0.771 | O 86% |
| 117 | 11.15 to 11.33 | 0.71 | 0.06 | 0.769 | O 87% |
| 118 | 11.25 to 11.39 | 0.75 | 0.04 | 0.766 | O 86% |
| 119 | 11.33 to 11.47 | 0.75 | 0.04 | 0.764 | O 87% |
| 120 | 11.48 to 11.58 | 0.79 | 0.04 | 0.759 | O 87% |
| 121 | 11.53 to 11.70 | 0.79 | 0.04 | 0.756 | O 86% |
| 122 | 11.58 to 11.74 | 0.75 | 0.06 | 0.754 | O 86% |
| 123 | 11.67 to 11.79 | 0.78 | 0.04 | 0.752 | O 85% |
| 124 | 11.70 to 11.83 | 0.77 | 0.05 | 0.750 | O 85% |
| 125 | 11.73 to 11.87 | 0.79 | 0.05 | 0.748 | O 84% |
| 126 | 11.81 to 11.93 | 0.74 | 0.03 | 0.746 | O 86% |
| 127 | 11.84 to 11.99 | 0.74 | 0.06 | 0.745 | O 85% |
| 128 | 11.93 to 12.03 | 0.71 | 0.05 | 0.743 | O 84% |
| 129 | 11.97 to 12.09 | 0.72 | 0.04 | 0.741 | O 85% |
| 130 | 12.07 to 12.25 | 0.72 | 0.03 | 0.737 | O 86% |
| 131 | 12.09 to 12.28 | 0.71 | 0.03 | 0.736 | O 86% |
| 132 | 12.13 to 12.42 | 0.65 | 0.05 | 0.732 | O 88% |
| 133 | 12.34 to 12.53 | 0.59 | 0.03 | 0.727 | O 87% |
| 134 | 12.45 to 12.73 | 0.60 | 0.08 | 0.720 | O 87% |
| 135 | 12.53 to 12.85 | 0.59 | 0.04 | 0.716 | O 86% |
| 136 | 12.66 to 12.98 | 0.64 | 0.06 | 0.711 | O 85% |
| 137 | 12.72 to 13.13 | 0.66 | 0.08 | 0.706 | O 84% |
| 138 | 12.93 to 13.21 | 0.67 | 0.04 | 0.702 | O 85% |
| 139 | 13.06 to 13.33 | 0.68 | 0.04 | 0.697 | O 82% |
| 140 | 13.26 to 13.59 | 0.65 | 0.08 | 0.691 | O 81% |
| 141 | 13.32 to 13.74 | 0.70 | 0.08 | 0.687 | O 80% |
| 142 | 13.41 to 13.93 | 0.65 | 0.04 | 0.682 | O 79% |
| 143 | 13.42 to 14.18 | 0.65 | 0.06 | 0.676 | O 79% |
| 144 | 13.62 to 14.25 | 0.58 | 0.04 | 0.672 | O 79% |
| 145 | 17.20 to 17.70 | 3.04 | 0.03 | 0.543 | O 93% |
| 146 | 17.43 to 17.72 | 2.98 | 0.02 | 0.539 | O 94% |
| 147 | 17.54 to 17.74 | 2.96 | 0.02 | 0.536 | O 94% |
| 148 | 17.56 to 17.78 | 2.94 | 0.02 | 0.533 | O 94% |
| 149 | 17.58 to 18.09 | 2.92 | 0.03 | 0.530 | O 94% |
| 150 | 17.61 to 18.22 | 2.92 | 0.04 | 0.527 | O 94% |
| 151 | 17.71 to 18.25 | 2.91 | 0.03 | 0.525 | O 94% |
| 152 | 17.80 to 18.26 | 2.89 | 0.04 | 0.523 | O 94% |
| 153 | 17.83 to 18.37 | 2.83 | 0.07 | 0.520 | O 94% |
| 154 | 17.88 to 18.39 | 2.86 | 0.07 | 0.519 | O 94% |
| 155 | 17.92 to 18.42 | 2.88 | 0.06 | 0.516 | O 95% |
| 156 | 17.95 to 18.44 | 2.88 | 0.04 | 0.515 | O 95% |
| 157 | 17.98 to 18.55 | 2.90 | 0.04 | 0.513 | O 95% |
| 158 | 17.99 to 18.56 | 2.92 | 0.03 | 0.511 | O 95% |
| 159 | 18.19 to 18.60 | 2.85 | 0.12 | 0.509 | O 95% |
| 160 | 18.26 to 18.68 | 2.88 | 0.07 | 0.507 | O 95% |
| 161 | 18.34 to 18.74 | 2.88 | 0.05 | 0.505 | O 96% |
| 162 | 18.40 to 18.77 | 2.85 | 0.05 | 0.504 | O 95% |
| 163 | 18.41 to 18.81 | 2.84 | 0.06 | 0.502 | O 95% |
| 164 | 18.49 to 18.86 | 2.79 | 0.15 | 0.498 | O 95% |
| 165 | 18.68 to 18.94 | 2.72 | 0.18 | 0.494 | O 97% |
| 166 | 18.77 to 19.11 | 2.65 | 0.20 | 0.490 | O 97% |
| 167 | 18.92 to 19.14 | 2.61 | 0.15 | 0.487 | O 97% |
| 168 | 19.00 to 19.21 | 2.65 | 0.15 | 0.484 | O 97% |
| 169 | 19.08 to 19.27 | 2.58 | 0.15 | 0.482 | O 97% |
| 170 | 19.13 to 19.46 | 2.45 | 0.18 | 0.478 | O 97% |
| 171 | 19.23 to 19.59 | 2.47 | 0.14 | 0.475 | O 97% |
| 172 | 19.25 to 19.61 | 2.59 | 0.09 | 0.474 | O 97% |
| 173 | 19.29 to 19.66 | 2.44 | 0.16 | 0.471 | O 96% |
| 174 | 19.36 to 19.72 | 2.41 | 0.15 | 0.469 | O 96% |
| 175 | 19.40 to 19.80 | 2.67 | 0.10 | 0.467 | O 96% |
| 176 | 19.51 to 19.88 | 2.64 | 0.10 | 0.464 | O 96% |
| 177 | 19.89 to 20.02 | 2.64 | 0.02 | 0.455 | O 96% |
| 178 | 19.92 to 20.03 | 2.60 | 0.02 | 0.454 | O 96% |
| 179 | 19.94 to 20.06 | 2.59 | 0.05 | 0.454 | O 96% |
| 180 | 19.97 to 20.10 | 2.53 | 0.04 | 0.452 | O 95% |

#### Expansion to first order

Warming at a fixed cell builds up a thermal pressure, positive in compression, whose slope with temperature is Σ c·γᵢ/V over the modes, where c is a mode's heat capacity. Letting the cell yield turns that into α = S·Σ c·γ/V. At 300 K, Cv = 2.4083 k per atom and V = 12.662 Å³ per atom, so Cv/V = 2.6261 MPa/K.

| Direction | γ, weighted by heat capacity | Thermal pressure's slope (MPa/K) | α (10⁻⁶/K) |
| --- | --- | --- | --- |
| xx | 1.875 | 4.924 | 8.40 |
| yy | 1.695 | 4.450 | 6.22 |
| zz | 2.059 | 5.406 | 10.54 |
| yz | 0.000 | 0.000 | 0.00 |
| xz | 0.000 | 0.000 | 0.00 |
| xy | 0.000 | 0.000 | 0.00 |

The first three add up to a volume coefficient of 25.2×10⁻⁶/K, and the shears are engineering strains. The tensor's principal values are 6.2, 8.4, 10.5×10⁻⁶/K. Zero-point motion alone swells the static cell by 0.65% in volume. The heat capacity at constant pressure adds T·V·α·C·α, which is 0.0347 k per atom at 300 K.

| T (K) | γ = αBV/Cv | α along a (10⁻⁶/K) | along b | along c | α volume | Volume over the static one (%) | Cp (J/(K mol of atoms)) |
| --- | --- | --- | --- | --- | --- | --- | --- |
| 30 | 4.885 | 2.33 | 0.81 | 3.66 | 6.81 | 0.659 | 2.078 |
| 40 | 4.044 | 2.95 | 1.24 | 4.48 | 8.66 | 0.667 | 3.197 |
| 50 | 3.519 | 3.46 | 1.63 | 5.12 | 10.20 | 0.676 | 4.328 |
| 75 | 2.794 | 4.42 | 2.42 | 6.27 | 13.12 | 0.706 | 7.017 |
| 100 | 2.411 | 5.13 | 3.04 | 7.08 | 15.25 | 0.741 | 9.465 |
| 125 | 2.188 | 5.72 | 3.57 | 7.73 | 17.02 | 0.782 | 11.646 |
| 150 | 2.058 | 6.24 | 4.07 | 8.30 | 18.60 | 0.826 | 13.549 |
| 200 | 1.936 | 7.14 | 4.95 | 9.25 | 21.35 | 0.926 | 16.577 |
| 250 | 1.890 | 7.86 | 5.67 | 9.99 | 23.52 | 1.039 | 18.752 |
| 300 | 1.872 | 8.40 | 6.22 | 10.54 | 25.16 | 1.161 | 20.312 |
| 350 | 1.865 | 8.80 | 6.62 | 10.95 | 26.38 | 1.290 | 21.449 |
| 400 | 1.862 | 9.11 | 6.93 | 11.26 | 27.29 | 1.424 | 22.298 |
| 450 | 1.860 | 9.33 | 7.16 | 11.49 | 27.98 | 1.562 | 22.949 |
| 500 | 1.860 | 9.51 | 7.34 | 11.66 | 28.51 | 1.704 | 23.461 |
| 600 | 1.860 | 9.75 | 7.59 | 11.91 | 29.25 | 1.993 | 24.215 |
| 700 | 1.860 | 9.91 | 7.75 | 12.06 | 29.72 | 2.288 | 24.750 |
| 800 | 1.860 | 10.02 | 7.86 | 12.17 | 30.04 | 2.587 | 25.159 |
| 900 | 1.860 | 10.09 | 7.93 | 12.24 | 30.27 | 2.888 | 25.491 |
| 1000 | 1.861 | 10.15 | 7.99 | 12.30 | 30.43 | 3.192 | 25.773 |

Under 30 K the mesh is too coarse for the few modes that count.

#### The quasi-harmonic approximation over volume

At each of these volumes the cell's shape and the atoms were relaxed in the static potential, and the phonons were calculated again. Energies are in meV per atom, the static one being measured from the static minimum.

| Change (%) | Volume (Å³/atom) | Static energy | Static pressure (GPa) | Lowest mode (THz) | Mean (THz) | Phonons' free energy at 0 K | 300 K | 600 K | 900 K | In the fit |
| --- | --- | --- | --- | --- | --- | --- | --- | --- | --- | --- |
| −3.5 | 12.218 | 10.20 | 7.650 | 0.53 | 10.019 | 62.15 | 28.66 | −66.32 | −198.53 | yes |
| −2.0 | 12.408 | 3.23 | 4.170 | 0.51 | 9.768 | 60.60 | 26.03 | −70.75 | −204.92 | yes |
| −1.0 | 12.535 | 0.79 | 2.019 | 0.50 | 9.603 | 59.57 | 24.25 | −73.79 | −209.31 | yes |
| 0.0 | 12.662 | 0.00 | 0.000 | 0.49 | 9.440 | 58.56 | 22.46 | −76.86 | −213.75 | yes |
| 1.0 | 12.788 | 0.75 | −1.889 | 0.47 | 9.279 | 57.56 | 20.67 | −79.94 | −218.23 | yes |
| 2.0 | 12.915 | 2.95 | −3.650 | 0.44 | 9.121 | 56.58 | 18.89 | −83.00 | −222.67 | yes |
| 3.5 | 13.105 | 8.74 | −6.068 | 0.14i | 8.889 | 55.15 | 16.24 | −87.57 | −229.29 | no |
| 5.0 | 13.295 | 17.19 | −8.133 | 0.29 | 8.682 | 53.86 | 14.52 | −90.41 | −233.37 | no |
| 7.0 | 13.548 | 31.95 | −10.512 | 0.36 | 8.427 | 52.28 | 12.64 | −93.37 | −237.58 | no |
| 9.5 | 13.864 | 55.43 | −13.206 | 0.39 | 8.097 | 50.23 | 9.80 | −98.11 | −244.41 | no |

Modes that are imaginary or under 0.1 THz are left out of the sums, and take their entropy with them. So the fit uses the longest run of volumes round the static one in which a real lowest mode keeps a third of its frequency, the share that is left out changes by under 0.05%, the cell relaxed, and the results lie on smooth curves.

The static energy is fitted by a third-order Birch–Murnaghan curve, which gives the calculated pressures within 0.02 GPa, and the phonons' free energy by a parabola, which misses it at 300 K by at most 0.013 meV per atom. Their sum F is least at the equilibrium volume. There B = V·∂²F/∂V², α = (∂s/∂V)/B with s the entropy, and Cp = Cv + T·V·B·α².

| T (K) | Volume (Å³/atom) | B (GPa) | α volume (10⁻⁶/K) | The same to first order | Cp (J/(K mol of atoms)) |
| --- | --- | --- | --- | --- | --- |
| 0 | 12.7451 | 189.9 | 0.0 | 0.0 | 0.000 |
| 50 | 12.7488 | 189.2 | 10.7 | 10.2 | 4.399 |
| 75 | 12.7526 | 188.7 | 13.7 | 13.1 | 7.094 |
| 100 | 12.7575 | 188.1 | 16.0 | 15.3 | 9.551 |
| 125 | 12.7629 | 187.5 | 17.9 | 17.0 | 11.747 |
| 150 | 12.7688 | 186.8 | 19.6 | 18.6 | 13.668 |
| 200 | 12.7824 | 185.3 | 22.8 | 21.4 | 16.726 |
| 250 | 12.7979 | 183.6 | 25.4 | 23.5 | 18.922 |
| 300 | 12.8148 | 181.8 | 27.5 | 25.2 | 20.494 |
| 350 | 12.8330 | 179.9 | 29.2 | 26.4 | 21.641 |
| 400 | 12.8522 | 177.9 | 30.6 | 27.3 | 22.501 |
| 450 | 12.8722 | 175.9 | 31.7 | 28.0 | 23.165 |
| 500 | 12.8929 | 173.8 | 32.8 | 28.5 | 23.695 |

By 600 K the least free energy has left the volumes in the fit, and no value is given.

#### Error bars

The first-order calculation was repeated with a supercell of 1440 atoms, a mesh of 6×6×4 and strains of ±1.0%. Its lowest mode is 0.57 THz. At 300 K the two runs give the following.

| Run | α along a (10⁻⁶/K) | along b | along c | α volume | γ = αBV/Cv | Static B (GPa) | Cp (J/(K mol of atoms)) | Entropy (J/(K mol of atoms)) |
| --- | --- | --- | --- | --- | --- | --- | --- | --- |
| Main | 8.40 | 6.22 | 10.54 | 25.16 | 1.87 | 195.43 | 20.31 | 23.63 |
| Repeated | 8.38 | 6.13 | 10.56 | 25.06 | 1.87 | 195.49 | 20.31 | 23.63 |

The fit over volume was repeated without an outer volume.

| Fit | B (GPa) | α volume (10⁻⁶/K) |
| --- | --- | --- |
| All volumes | 181.77 | 27.49 |
| Without the smallest | 182.57 | 27.17 |

| Value | Source | Arithmetic | Change |
| --- | --- | --- | --- |
| Volume expansion, first order (10⁻⁶/K) | supercell, mesh and strain | 25.06 − 25.16 | −0.10 |
| Volume expansion, first order (10⁻⁶/K) | the two theories | 27.49 − 25.16 | 2.33 |
| Volume expansion, quasi-harmonic over volume (10⁻⁶/K) | the two theories | 25.16 − 27.49 | −2.33 |
| Volume expansion, quasi-harmonic over volume (10⁻⁶/K) | the fit's range | 27.17 − 27.49 | −0.32 |
| Grüneisen parameter, αBV/Cv | supercell, mesh and strain | 1.87 − 1.87 | 0.00 |
| Grüneisen parameter, αBV/Cv | the two theories | 2.33 × 0.0744, which is BV/Cv in 10⁶ K | 0.17 |
| Cp (J/(K mol of atoms)) | supercell, mesh and strain | 20.31 − 20.31 | 0.00 |
| Cp (J/(K mol of atoms)) | the expansion's bar | 2 × 2.33/25.16 × 0.29, which is Cp − Cv | 0.05 |
| Vibrational entropy (J/(K mol of atoms)) | supercell, mesh and strain | 23.63 − 23.63 | 0.00 |
| Static bulk modulus (GPa) | supercell, mesh and strain | 195.49 − 195.43 | 0.06 |
| Bulk modulus, quasi-harmonic over volume (GPa) | the fit's range | 182.57 − 181.77 | 0.80 |

A value's bar is the root of the sum of the squares of its changes, and at least one in the last place that is printed.

### Ordering F1-106

The ordering (Pmm2, 60 atoms) was taken from DFT and relaxed again in the learned potential, since phonons need a structure at rest in the forces that are used. Its volume went from 12.758 to 12.660 Å³ per atom, a change of −0.8%, and the furthest that an atom moved within the cell was 0.044 Å. The conventional cell is then a = 7.969, b = 7.973 and c = 11.956 Å, with α = 90.0°, β = 90.0° and γ = 90.0°.

The force constants come from moving each of the 60 atoms of the primitive cell by ±0.02 Å along three axes, in a supercell of 3420 atoms whose shortest repeat is 37.4 Å. On a mesh of 8×8×4 wave vectors, which avoids Γ, the frequencies reach 20.11 THz and average 9.44 THz. The lowest is 0.49 THz, so none is imaginary.

The mesh's modes are spread as follows, per atom of the crystal. Each mode is divided among the elements by their shares of its kinetic energy.

| Frequency (THz) | All | Mo | Ba | Sr | Pb | O |
| --- | --- | --- | --- | --- | --- | --- |
| 0.00 to 0.67 | 0.0017 | 0.0003 | 0.0001 | 0.0001 | 0.0010 | 0.0001 |
| 0.67 to 1.34 | 0.1445 | 0.0046 | 0.0018 | 0.0018 | 0.1350 | 0.0014 |
| 1.34 to 2.01 | 0.0715 | 0.0059 | 0.0044 | 0.0032 | 0.0550 | 0.0028 |
| 2.01 to 2.68 | 0.0549 | 0.0121 | 0.0191 | 0.0154 | 0.0011 | 0.0073 |
| 2.68 to 3.35 | 0.2493 | 0.0207 | 0.0850 | 0.1201 | 0.0021 | 0.0213 |
| 3.35 to 4.02 | 0.1525 | 0.0233 | 0.0548 | 0.0421 | 0.0007 | 0.0317 |
| 4.02 to 4.69 | 0.1219 | 0.0495 | 0.0131 | 0.0056 | 0.0004 | 0.0532 |
| 4.69 to 5.36 | 0.1542 | 0.0689 | 0.0095 | 0.0038 | 0.0006 | 0.0712 |
| 5.36 to 6.03 | 0.1072 | 0.0505 | 0.0056 | 0.0017 | 0.0004 | 0.0490 |
| 6.03 to 6.71 | 0.1059 | 0.0540 | 0.0021 | 0.0016 | 0.0005 | 0.0475 |
| 6.71 to 7.38 | 0.1120 | 0.0601 | 0.0027 | 0.0021 | 0.0009 | 0.0463 |
| 7.38 to 8.05 | 0.0651 | 0.0309 | 0.0005 | 0.0005 | 0.0003 | 0.0330 |
| 8.05 to 8.72 | 0.1292 | 0.0523 | 0.0006 | 0.0006 | 0.0004 | 0.0753 |
| 8.72 to 9.39 | 0.1385 | 0.0277 | 0.0003 | 0.0003 | 0.0003 | 0.1100 |
| 9.39 to 10.06 | 0.0865 | 0.0118 | 0.0000 | 0.0001 | 0.0001 | 0.0745 |
| 10.06 to 10.73 | 0.1115 | 0.0120 | 0.0000 | 0.0000 | 0.0002 | 0.0992 |
| 10.73 to 11.40 | 0.1798 | 0.0225 | 0.0000 | 0.0001 | 0.0005 | 0.1567 |
| 11.40 to 12.07 | 0.1853 | 0.0277 | 0.0001 | 0.0004 | 0.0002 | 0.1568 |
| 12.07 to 12.74 | 0.0651 | 0.0075 | 0.0000 | 0.0002 | 0.0000 | 0.0573 |
| 12.74 to 13.41 | 0.1005 | 0.0165 | 0.0001 | 0.0002 | 0.0001 | 0.0836 |
| 13.41 to 14.08 | 0.0589 | 0.0127 | 0.0000 | 0.0001 | 0.0000 | 0.0459 |
| 14.08 to 14.75 | 0.0042 | 0.0010 | 0.0000 | 0.0000 | 0.0000 | 0.0031 |
| 16.76 to 17.43 | 0.0112 | 0.0008 | 0.0000 | 0.0000 | 0.0000 | 0.0104 |
| 17.43 to 18.10 | 0.1499 | 0.0089 | 0.0000 | 0.0000 | 0.0000 | 0.1410 |
| 18.10 to 18.77 | 0.1681 | 0.0079 | 0.0000 | 0.0000 | 0.0000 | 0.1602 |
| 18.77 to 19.45 | 0.1253 | 0.0040 | 0.0000 | 0.0000 | 0.0000 | 0.1212 |
| 19.45 to 20.12 | 0.1456 | 0.0058 | 0.0000 | 0.0000 | 0.0000 | 0.1398 |

#### Heat capacity and entropy

With x = hν/kT, a mode adds k·x²eˣ/(eˣ − 1)² to the heat capacity, k[x/(eˣ − 1) − ln(1 − e⁻ˣ)] to the entropy, and hν/2 + kT ln(1 − e⁻ˣ) to the free energy. These are averaged over the mesh, and given per atom. The mean square frequency is 122.28 THz², which corresponds to a Debye temperature of (h/k)·√(5⟨ν²⟩/3) = 685 K.

| T (K) | Free energy (meV) | Energy (meV) | Entropy (k) | Cv (k) | Cv (J/(g K)) |
| --- | --- | --- | --- | --- | --- |
| 0 | 58.56 | 58.56 | 0.0000 | 0.0000 | 0.0000 |
| 30 | 58.45 | 58.79 | 0.1347 | 0.2524 | 0.0364 |
| 40 | 58.29 | 59.07 | 0.2254 | 0.3857 | 0.0557 |
| 50 | 58.05 | 59.46 | 0.3260 | 0.5206 | 0.0752 |
| 75 | 57.06 | 60.93 | 0.5987 | 0.8416 | 0.1215 |
| 100 | 55.47 | 63.06 | 0.8816 | 1.1340 | 0.1637 |
| 125 | 53.26 | 65.79 | 1.1632 | 1.3941 | 0.2012 |
| 150 | 50.46 | 69.05 | 1.4379 | 1.6202 | 0.2339 |
| 200 | 43.13 | 76.84 | 1.9557 | 1.9771 | 0.2854 |
| 250 | 33.68 | 85.94 | 2.4257 | 2.2301 | 0.3219 |
| 300 | 22.30 | 95.95 | 2.8490 | 2.4083 | 0.3476 |
| 350 | 9.19 | 106.62 | 3.2303 | 2.5353 | 0.3660 |
| 400 | −5.49 | 117.75 | 3.5752 | 2.6275 | 0.3793 |
| 450 | −21.58 | 129.22 | 3.8888 | 2.6959 | 0.3892 |
| 500 | −38.96 | 140.96 | 4.1756 | 2.7477 | 0.3966 |
| 600 | −77.19 | 164.97 | 4.6834 | 2.8190 | 0.4069 |
| 700 | −119.48 | 189.47 | 5.1216 | 2.8643 | 0.4135 |
| 800 | −165.30 | 214.29 | 5.5062 | 2.8948 | 0.4179 |
| 900 | −214.25 | 239.33 | 5.8485 | 2.9161 | 0.4209 |
| 1000 | −266.00 | 264.53 | 6.1566 | 2.9316 | 0.4232 |

#### Stiffness

The cell was strained by ±0.6% in each of the six Voigt directions, with shears as engineering strains, and its atoms were relaxed each time. x, y and z are the Cartesian axes in which the conventional cell's unit vectors are a = (1.000, 0.000, 0.000), b = (0.000, 1.000, 0.000), c = (0.000, 0.000, 1.000). Stresses are in GPa, and positive in tension.

| Strain | xx | yy | zz | yz | xz | xy | Energy (meV/atom) | Largest shift (Å) |
| --- | --- | --- | --- | --- | --- | --- | --- | --- |
| +xx | 1.908 | 0.773 | 0.789 | 0.000 | 0.000 | 0.000 | 0.458 | 0.013 |
| −xx | −2.068 | −0.795 | −0.810 | 0.000 | 0.000 | 0.000 | 0.484 | 0.010 |
| +yy | 0.773 | 1.914 | 0.782 | 0.000 | 0.000 | 0.000 | 0.460 | 0.009 |
| −yy | −0.795 | −2.071 | −0.804 | 0.000 | 0.000 | 0.000 | 0.484 | 0.006 |
| +zz | 0.789 | 0.783 | 1.902 | 0.000 | 0.000 | 0.000 | 0.459 | 0.005 |
| −zz | −0.810 | −0.804 | −2.057 | 0.000 | 0.000 | 0.000 | 0.483 | 0.006 |
| +yz | −0.001 | −0.002 | −0.002 | 0.444 | 0.000 | 0.000 | 0.107 | 0.002 |
| −yz | −0.001 | −0.002 | −0.002 | −0.444 | 0.000 | 0.000 | 0.107 | 0.002 |
| +xz | −0.002 | 0.000 | −0.002 | 0.000 | 0.442 | 0.000 | 0.107 | 0.003 |
| −xz | −0.002 | 0.000 | −0.002 | 0.000 | −0.442 | 0.000 | 0.107 | 0.003 |
| +xy | −0.002 | −0.002 | −0.001 | 0.000 | 0.000 | 0.441 | 0.107 | 0.002 |
| −xy | −0.002 | −0.002 | −0.001 | 0.000 | 0.000 | −0.441 | 0.107 | 0.002 |

Each column of the stiffness is the difference between two such stresses over 0.012. So C₁₁ = (1.908 − (−2.068))/0.012 = 331.4 GPa. Making the matrix symmetric and giving it the relaxed structure's symmetry changes no entry by more than 0.1 GPa.

| C (GPa) | xx | yy | zz | yz | xz | xy |
| --- | --- | --- | --- | --- | --- | --- |
| xx | 331.4 | 130.7 | 133.2 | 0.0 | 0.0 | 0.0 |
| yy | 130.7 | 332.1 | 132.2 | 0.0 | 0.0 | 0.0 |
| zz | 133.2 | 132.2 | 329.9 | 0.0 | 0.0 | 0.0 |
| yz | 0.0 | 0.0 | 0.0 | 74.0 | 0.0 | 0.0 |
| xz | 0.0 | 0.0 | 0.0 | 0.0 | 73.7 | 0.0 |
| xy | 0.0 | 0.0 | 0.0 | 0.0 | 0.0 | 73.4 |

Its least eigenvalue is 73.4 GPa, so it resists every strain. Its inverse is the compliance S, and one over the sum of S's upper left nine entries is the static bulk modulus under even pressure, 198.4 GPa.

#### Grüneisen parameters

The force constants were calculated again in each of the twelve strained cells. A mode with eigenvector e and angular frequency ω then has γᵢ = −⟨e|∂D/∂εᵢ|e⟩/(2ω²) = −∂ln ω/∂εᵢ, where D is the dynamical matrix, and its volume parameter is the mean of γ along x, y and z. The optical modes at Γ are these. Each tensor is given the relaxed structure's symmetry, since a supercell can have less. Modes within 0.005 THz share their mean. No separate long-range electric term is added to the phonons, so the splitting of longitudinal from transverse optical modes is missing at Γ and rough near it.

| Mode | THz | Mostly | γ xx | γ yy | γ zz | γ volume |
| --- | --- | --- | --- | --- | --- | --- |
| 4 | 0.72 | Pb 94% | 25.71 | 4.00 | 29.54 | 19.75 |
| 5 | 0.88 | Pb 96% | 5.30 | 16.60 | 18.54 | 13.48 |
| 6 | 0.94 | Pb 76% | 24.69 | 20.85 | 6.75 | 17.43 |
| 7 | 0.98 | Pb 95% | 13.44 | 7.61 | 15.80 | 12.29 |
| 8 | 0.99 | Pb 96% | 6.18 | 16.11 | 14.62 | 12.30 |
| 9 | 1.07 | Pb 96% | 7.55 | 13.28 | 4.70 | 8.51 |
| 10 | 1.13 | Pb 78% | 15.07 | 4.22 | 13.90 | 11.06 |
| 11 | 1.23 | Pb 75% | 4.06 | 11.90 | 14.01 | 9.99 |
| 12 | 1.33 | Pb 94% | 7.85 | 7.63 | 5.35 | 6.94 |
| 13 | 1.49 | Pb 89% | 3.18 | 5.75 | 6.20 | 5.05 |
| 14 | 1.57 | Pb 90% | 5.36 | 5.43 | 3.46 | 4.75 |
| 15 | 1.64 | Pb 90% | 4.56 | 4.33 | 6.14 | 5.01 |
| 16 | 2.49 | O 98% | −6.38 | −4.94 | 4.75 | −2.19 |
| 17 | 2.59 | Sr 47% | 1.65 | 1.82 | 1.56 | 1.68 |
| 18 | 2.60 | Sr 42% | 1.65 | 1.82 | 1.56 | 1.68 |
| 19 | 2.67 | Sr 36% | 1.34 | 1.60 | 1.69 | 1.54 |
| 20 | 2.68 | O 91% | −4.08 | −3.84 | 3.95 | −1.32 |
| 21 | 2.75 | Ba 41% | 2.20 | 1.08 | 2.48 | 1.92 |
| 22 | 2.89 | Sr 70% | 2.40 | 2.23 | 3.57 | 2.73 |
| 23 | 2.90 | Sr 76% | 3.44 | 2.78 | 3.00 | 3.07 |
| 24 | 2.98 | Sr 88% | 2.33 | 3.37 | 3.16 | 2.95 |
| 25 | 2.99 | Sr 91% | 2.62 | 2.63 | 3.90 | 3.05 |
| 26 | 3.01 | Ba 53% | 2.73 | 2.30 | 2.72 | 2.58 |
| 27 | 3.11 | Ba 56% | 2.54 | 2.84 | 2.16 | 2.51 |
| 28 | 3.15 | Ba 53% | 2.80 | 2.27 | 2.40 | 2.49 |
| 29 | 3.23 | Sr 62% | 3.15 | 2.10 | 1.97 | 2.41 |
| 30 | 3.30 | O 35% | 1.24 | 1.71 | 2.55 | 1.83 |
| 31 | 3.30 | Ba 41% | 1.24 | 1.71 | 2.55 | 1.83 |
| 32 | 3.35 | Ba 74% | 1.64 | 1.70 | 2.19 | 1.84 |
| 33 | 3.42 | Ba 56% | 2.62 | 1.62 | 1.94 | 2.06 |
| 34 | 3.46 | Ba 42% | 0.68 | 0.79 | 2.73 | 1.40 |
| 35 | 3.48 | Sr 49% | 1.89 | 3.02 | 1.73 | 2.21 |
| 36 | 3.57 | Mo 38% | 2.10 | 2.09 | 1.98 | 2.06 |
| 37 | 3.57 | Ba 61% | 1.40 | 1.32 | 2.46 | 1.73 |
| 38 | 3.63 | Mo 39% | 2.12 | 2.22 | 1.90 | 2.08 |
| 39 | 3.67 | Sr 70% | 1.66 | 1.49 | 2.87 | 2.01 |
| 40 | 3.75 | Mo 31% | 1.70 | 0.91 | 1.52 | 1.37 |
| 41 | 3.80 | Ba 32% | 2.13 | 1.64 | 2.21 | 1.99 |
| 42 | 3.81 | O 43% | 0.49 | 1.93 | 0.55 | 0.99 |
| 43 | 3.87 | O 33% | 1.56 | 1.12 | 1.99 | 1.55 |
| 44 | 3.88 | O 38% | 1.31 | 1.73 | 0.87 | 1.30 |
| 45 | 3.91 | O 37% | 0.41 | 1.96 | 1.45 | 1.28 |
| 46 | 3.93 | O 62% | 1.86 | 0.22 | −0.24 | 0.61 |
| 47 | 4.04 | Mo 74% | 0.58 | 0.64 | 0.75 | 0.66 |
| 48 | 4.04 | Mo 74% | 0.58 | 0.64 | 0.75 | 0.66 |
| 49 | 4.07 | Ba 55% | 2.01 | 1.58 | 1.65 | 1.75 |
| 50 | 4.11 | Ba 58% | 1.69 | 2.04 | 1.59 | 1.77 |
| 51 | 4.21 | Mo 64% | 0.77 | 0.70 | 1.23 | 0.90 |
| 52 | 4.27 | Mo 64% | 0.83 | 0.71 | 1.33 | 0.95 |
| 53 | 4.37 | O 86% | 0.43 | 0.72 | 0.14 | 0.43 |
| 54 | 4.42 | O 77% | 1.19 | 0.55 | 0.08 | 0.60 |
| 55 | 4.78 | O 90% | 0.32 | 1.87 | −0.13 | 0.69 |
| 56 | 4.80 | O 91% | 1.84 | 0.40 | −0.02 | 0.74 |
| 57 | 4.87 | Mo 82% | 0.07 | −0.21 | −0.13 | −0.09 |
| 58 | 5.01 | Mo 82% | −0.10 | 0.30 | −0.03 | 0.06 |
| 59 | 5.13 | Mo 81% | 0.09 | 0.05 | 0.19 | 0.11 |
| 60 | 5.17 | Mo 83% | 0.10 | 0.25 | 0.14 | 0.16 |
| 61 | 5.19 | O 86% | 0.49 | 2.05 | 0.52 | 1.02 |
| 62 | 5.22 | O 89% | 2.17 | 0.17 | 0.72 | 1.02 |
| 63 | 5.58 | Mo 89% | −0.16 | −0.16 | 0.52 | 0.07 |
| 64 | 5.98 | Mo 58% | 1.08 | 1.08 | 4.76 | 2.31 |
| 65 | 6.03 | Mo 64% | 1.07 | 0.97 | 5.27 | 2.44 |
| 66 | 6.66 | Mo 73% | 2.38 | 3.70 | 1.31 | 2.46 |
| 67 | 6.69 | Mo 72% | 3.56 | 2.31 | 1.31 | 2.39 |
| 68 | 6.71 | Mo 62% | 0.46 | 1.03 | 4.40 | 1.96 |
| 69 | 6.76 | Mo 61% | 1.12 | 0.58 | 4.18 | 1.96 |
| 70 | 6.88 | Mo 59% | 1.03 | 0.60 | 3.99 | 1.87 |
| 71 | 6.90 | Mo 59% | 0.56 | 1.06 | 3.98 | 1.87 |
| 72 | 7.25 | Mo 63% | 3.92 | 0.83 | 0.64 | 1.80 |
| 73 | 7.28 | Mo 65% | 1.90 | 2.94 | 0.91 | 1.92 |
| 74 | 7.28 | Mo 65% | 1.90 | 2.94 | 0.91 | 1.92 |
| 75 | 7.29 | Mo 62% | 1.90 | 2.94 | 0.91 | 1.92 |
| 76 | 7.38 | Mo 64% | 1.10 | 3.43 | 0.71 | 1.75 |
| 77 | 7.41 | Mo 62% | 3.41 | 1.00 | 0.78 | 1.73 |
| 78 | 7.49 | Mo 96% | −0.69 | −0.58 | 5.02 | 1.25 |
| 79 | 7.95 | Mo 96% | −0.59 | −0.60 | 4.69 | 1.17 |
| 80 | 8.06 | Mo 69% | −0.35 | 4.21 | −0.68 | 1.06 |
| 81 | 8.08 | Mo 78% | 4.67 | −0.33 | −0.88 | 1.16 |
| 82 | 8.18 | Mo 78% | −0.46 | 4.28 | −0.62 | 1.07 |
| 83 | 8.24 | Mo 80% | 4.47 | −0.40 | −0.65 | 1.14 |
| 84 | 8.45 | O 95% | 0.99 | 1.02 | −0.48 | 0.51 |
| 85 | 8.45 | O 96% | 0.99 | 1.02 | −0.48 | 0.51 |
| 86 | 8.51 | O 99% | −0.47 | 1.89 | 0.11 | 0.51 |
| 87 | 8.55 | O 98% | 1.96 | −0.51 | 0.06 | 0.50 |
| 88 | 8.68 | O 89% | 1.78 | 0.00 | −0.23 | 0.52 |
| 89 | 8.69 | O 80% | −0.21 | 2.36 | −0.17 | 0.66 |
| 90 | 8.87 | O 96% | 0.62 | 0.45 | 0.72 | 0.60 |
| 91 | 8.87 | O 94% | 0.62 | 0.45 | 0.72 | 0.60 |
| 92 | 8.99 | O 94% | 0.14 | 0.64 | 1.33 | 0.70 |
| 93 | 9.00 | O 97% | −0.17 | 0.20 | 1.94 | 0.65 |
| 94 | 9.20 | O 97% | 0.26 | 0.16 | 1.40 | 0.61 |
| 95 | 9.26 | O 97% | 0.52 | 0.35 | 1.07 | 0.65 |
| 96 | 9.44 | O 94% | 1.28 | 0.42 | 0.43 | 0.71 |
| 97 | 9.46 | O 97% | 0.51 | 1.24 | 0.47 | 0.74 |
| 98 | 9.59 | O 90% | 0.15 | 0.21 | 1.58 | 0.65 |
| 99 | 9.65 | O 90% | 0.18 | 0.34 | 1.59 | 0.70 |
| 100 | 9.76 | O 89% | 0.34 | 0.36 | 1.38 | 0.69 |
| 101 | 9.83 | O 91% | 0.46 | 0.36 | 1.39 | 0.74 |
| 102 | 10.08 | O 98% | 1.22 | 1.33 | 0.12 | 0.89 |
| 103 | 10.16 | O 99% | −0.01 | 1.18 | 1.39 | 0.85 |
| 104 | 10.18 | O 99% | 1.21 | 0.06 | 1.40 | 0.89 |
| 105 | 10.29 | O 96% | 1.11 | 1.10 | 0.37 | 0.86 |
| 106 | 10.46 | O 99% | 0.84 | 1.20 | 0.69 | 0.91 |
| 107 | 10.64 | O 98% | 0.91 | 0.75 | 0.97 | 0.88 |
| 108 | 10.69 | O 92% | 0.89 | 1.28 | 0.10 | 0.76 |
| 109 | 10.77 | O 91% | 1.41 | 1.06 | −0.17 | 0.77 |
| 110 | 10.83 | O 79% | 1.27 | −0.86 | 1.12 | 0.51 |
| 111 | 10.87 | O 79% | −0.30 | 2.03 | 0.27 | 0.67 |
| 112 | 11.00 | O 79% | 2.00 | −0.12 | 0.33 | 0.74 |
| 113 | 11.06 | O 79% | −0.42 | 2.11 | 0.32 | 0.67 |
| 114 | 11.19 | O 86% | 1.25 | 0.83 | −0.31 | 0.59 |
| 115 | 11.29 | O 79% | −0.68 | 0.83 | 1.67 | 0.61 |
| 116 | 11.29 | O 82% | 0.16 | 0.18 | 2.19 | 0.84 |
| 117 | 11.30 | O 83% | 2.03 | −0.04 | 0.51 | 0.84 |
| 118 | 11.33 | O 83% | 0.20 | 0.22 | 2.18 | 0.87 |
| 119 | 11.35 | O 79% | 0.76 | 0.74 | 0.79 | 0.76 |
| 120 | 11.35 | O 80% | 0.76 | 0.74 | 0.79 | 0.76 |
| 121 | 11.44 | O 90% | 0.99 | 1.18 | −0.07 | 0.70 |
| 122 | 11.49 | O 87% | 1.12 | 0.98 | 0.00 | 0.70 |
| 123 | 11.52 | O 82% | −0.20 | 1.71 | 0.76 | 0.76 |
| 124 | 11.55 | O 83% | 1.98 | 0.09 | 0.51 | 0.86 |
| 125 | 11.81 | O 82% | 0.00 | 1.38 | 0.97 | 0.78 |
| 126 | 11.99 | O 83% | 0.96 | −0.35 | 1.37 | 0.66 |
| 127 | 12.00 | O 77% | 1.50 | −0.09 | 0.90 | 0.77 |
| 128 | 12.04 | O 87% | −0.21 | 1.34 | 1.18 | 0.77 |
| 129 | 12.05 | O 79% | 1.03 | 1.11 | 0.30 | 0.81 |
| 130 | 12.09 | O 80% | 1.55 | 0.07 | 0.77 | 0.80 |
| 131 | 12.13 | O 77% | 0.17 | 1.56 | 0.77 | 0.83 |
| 132 | 12.24 | O 98% | 1.12 | 1.04 | 0.03 | 0.73 |
| 133 | 12.36 | O 99% | 1.04 | 1.11 | −0.01 | 0.72 |
| 134 | 12.40 | O 87% | −0.30 | 1.07 | 1.06 | 0.61 |
| 135 | 12.45 | O 88% | 1.20 | −0.28 | 1.05 | 0.65 |
| 136 | 12.72 | O 98% | 0.91 | 0.94 | 0.23 | 0.69 |
| 137 | 13.07 | O 85% | 0.63 | 0.58 | 0.59 | 0.60 |
| 138 | 13.21 | O 87% | 0.65 | 0.53 | 0.72 | 0.63 |
| 139 | 13.22 | O 87% | 0.53 | 0.71 | 0.68 | 0.64 |
| 140 | 13.27 | O 88% | 0.69 | 0.70 | 0.48 | 0.62 |
| 141 | 13.73 | O 76% | 0.75 | 0.81 | 0.40 | 0.65 |
| 142 | 13.88 | O 74% | 0.81 | 0.70 | 0.41 | 0.64 |
| 143 | 14.17 | O 75% | 0.64 | 0.37 | 0.71 | 0.57 |
| 144 | 14.21 | O 74% | 0.42 | 0.60 | 0.67 | 0.57 |
| 145 | 17.14 | O 91% | 1.63 | 1.34 | 6.19 | 3.05 |
| 146 | 17.44 | O 92% | 1.87 | 5.72 | 1.40 | 3.00 |
| 147 | 17.50 | O 93% | 1.35 | 1.18 | 6.27 | 2.93 |
| 148 | 17.53 | O 91% | 3.66 | 3.91 | 1.28 | 2.95 |
| 149 | 17.56 | O 93% | 1.20 | 1.30 | 6.29 | 2.93 |
| 150 | 17.57 | O 92% | 4.42 | 2.73 | 1.62 | 2.92 |
| 151 | 17.66 | O 92% | 4.43 | 3.13 | 1.21 | 2.92 |
| 152 | 17.73 | O 95% | 1.24 | 6.03 | 1.38 | 2.88 |
| 153 | 17.86 | O 92% | 2.49 | 4.90 | 1.19 | 2.86 |
| 154 | 17.87 | O 94% | 6.10 | 1.25 | 1.34 | 2.90 |
| 155 | 17.91 | O 93% | 5.34 | 1.68 | 1.53 | 2.85 |
| 156 | 17.92 | O 95% | 5.34 | 1.68 | 1.53 | 2.85 |
| 157 | 17.95 | O 94% | 1.09 | 1.12 | 6.18 | 2.80 |
| 158 | 17.97 | O 94% | 1.21 | 5.76 | 1.46 | 2.81 |
| 159 | 18.11 | O 96% | 5.40 | 1.43 | 1.40 | 2.74 |
| 160 | 18.13 | O 95% | 1.35 | 5.40 | 1.41 | 2.72 |
| 161 | 18.47 | O 96% | 1.17 | 2.90 | 4.38 | 2.81 |
| 162 | 18.50 | O 98% | 1.63 | 1.61 | 5.59 | 2.95 |
| 163 | 18.53 | O 96% | 2.73 | 1.17 | 4.47 | 2.79 |
| 164 | 18.64 | O 96% | 1.31 | 1.24 | 5.60 | 2.71 |
| 165 | 18.85 | O 97% | 1.45 | 4.52 | 2.03 | 2.67 |
| 166 | 18.91 | O 97% | 4.63 | 1.35 | 1.88 | 2.62 |
| 167 | 18.96 | O 99% | 2.97 | 3.46 | 1.78 | 2.74 |
| 168 | 19.05 | O 97% | 1.30 | 4.41 | 2.08 | 2.60 |
| 169 | 19.14 | O 99% | 2.08 | 4.75 | 1.45 | 2.76 |
| 170 | 19.17 | O 97% | 4.50 | 1.51 | 1.69 | 2.56 |
| 171 | 19.19 | O 98% | 4.83 | 2.46 | 1.03 | 2.78 |
| 172 | 19.38 | O 99% | 4.08 | 3.65 | 0.89 | 2.87 |
| 173 | 19.39 | O 97% | 4.67 | 1.32 | 1.85 | 2.61 |
| 174 | 19.43 | O 99% | 4.03 | 2.35 | 1.91 | 2.76 |
| 175 | 19.53 | O 96% | 1.49 | 4.53 | 1.52 | 2.51 |
| 176 | 19.65 | O 98% | 3.07 | 4.21 | 0.97 | 2.75 |
| 177 | 20.04 | O 98% | 1.57 | 1.57 | 4.85 | 2.66 |
| 178 | 20.06 | O 96% | 1.27 | 1.47 | 4.91 | 2.55 |
| 179 | 20.07 | O 96% | 1.51 | 1.24 | 4.91 | 2.55 |
| 180 | 20.11 | O 95% | 1.28 | 1.27 | 4.83 | 2.46 |

Over the whole mesh, with the branches numbered by frequency at each wave vector:

| Branch | Range (THz) | Mean γ | Its standard deviation | Heat capacity at 300 K (k) | Mostly |
| --- | --- | --- | --- | --- | --- |
| 1 | 0.49 to 0.97 | 15.55 | 3.17 | 0.999 | Pb 95% |
| 2 | 0.50 to 1.03 | 13.38 | 3.21 | 0.998 | Pb 92% |
| 3 | 0.70 to 1.07 | 12.35 | 2.72 | 0.998 | Pb 94% |
| 4 | 0.82 to 1.11 | 10.34 | 1.28 | 0.998 | Pb 93% |
| 5 | 0.88 to 1.26 | 9.44 | 1.17 | 0.998 | Pb 95% |
| 6 | 0.96 to 1.28 | 8.13 | 1.04 | 0.997 | Pb 94% |
| 7 | 1.00 to 1.32 | 7.31 | 0.97 | 0.997 | Pb 94% |
| 8 | 1.06 to 1.35 | 6.99 | 0.77 | 0.997 | Pb 93% |
| 9 | 1.10 to 1.37 | 6.47 | 0.76 | 0.996 | Pb 91% |
| 10 | 1.23 to 1.51 | 5.67 | 0.76 | 0.996 | Pb 88% |
| 11 | 1.29 to 1.56 | 5.57 | 0.63 | 0.995 | Pb 87% |
| 12 | 1.33 to 1.60 | 5.23 | 0.42 | 0.995 | Pb 91% |
| 13 | 1.49 to 2.57 | 2.98 | 1.03 | 0.991 | Ba 28% |
| 14 | 1.57 to 2.63 | 3.06 | 1.05 | 0.991 | Ba 28% |
| 15 | 1.63 to 2.67 | 2.34 | 0.57 | 0.988 | Ba 38% |
| 16 | 1.99 to 2.71 | 2.04 | 0.33 | 0.987 | Sr 35% |
| 17 | 2.20 to 2.80 | 2.35 | 0.28 | 0.985 | Sr 45% |
| 18 | 2.55 to 2.84 | 2.06 | 1.04 | 0.984 | Sr 47% |
| 19 | 2.68 to 2.88 | 2.15 | 0.81 | 0.983 | Sr 49% |
| 20 | 2.79 to 2.92 | 2.24 | 0.61 | 0.983 | Sr 50% |
| 21 | 2.83 to 2.96 | 2.37 | 0.32 | 0.982 | Sr 53% |
| 22 | 2.89 to 2.99 | 2.32 | 0.41 | 0.982 | Sr 55% |
| 23 | 2.91 to 3.04 | 2.41 | 0.29 | 0.981 | Sr 58% |
| 24 | 2.92 to 3.07 | 2.32 | 0.34 | 0.981 | Sr 50% |
| 25 | 2.97 to 3.11 | 2.36 | 0.28 | 0.980 | Sr 51% |
| 26 | 3.00 to 3.17 | 2.32 | 0.19 | 0.980 | Sr 46% |
| 27 | 3.01 to 3.23 | 2.33 | 0.30 | 0.979 | Sr 51% |
| 28 | 3.02 to 3.23 | 2.21 | 0.31 | 0.979 | Sr 48% |
| 29 | 3.07 to 3.29 | 2.08 | 0.32 | 0.978 | Ba 41% |
| 30 | 3.09 to 3.36 | 2.10 | 0.22 | 0.978 | Ba 42% |
| 31 | 3.11 to 3.40 | 2.07 | 0.32 | 0.977 | Sr 43% |
| 32 | 3.16 to 3.43 | 2.03 | 0.36 | 0.976 | Sr 43% |
| 33 | 3.25 to 3.47 | 2.04 | 0.26 | 0.976 | Ba 46% |
| 34 | 3.27 to 3.52 | 1.93 | 0.34 | 0.975 | Ba 42% |
| 35 | 3.32 to 3.56 | 1.89 | 0.36 | 0.975 | Ba 45% |
| 36 | 3.40 to 3.59 | 1.78 | 0.24 | 0.974 | Ba 56% |
| 37 | 3.47 to 4.28 | 1.67 | 0.38 | 0.972 | O 30% |
| 38 | 3.51 to 4.39 | 1.39 | 0.45 | 0.970 | O 38% |
| 39 | 3.57 to 4.43 | 1.67 | 0.38 | 0.968 | O 33% |
| 40 | 3.58 to 4.55 | 1.50 | 0.39 | 0.967 | O 39% |
| 41 | 3.65 to 4.73 | 1.45 | 0.44 | 0.965 | O 43% |
| 42 | 3.69 to 4.81 | 1.47 | 0.51 | 0.964 | O 47% |
| 43 | 3.73 to 4.84 | 1.55 | 0.38 | 0.962 | O 41% |
| 44 | 3.78 to 4.92 | 1.48 | 0.38 | 0.961 | O 43% |
| 45 | 3.91 to 4.95 | 1.37 | 0.40 | 0.959 | O 42% |
| 46 | 3.94 to 5.06 | 1.52 | 0.42 | 0.958 | Mo 42% |
| 47 | 4.03 to 5.09 | 1.38 | 0.47 | 0.957 | Mo 46% |
| 48 | 4.06 to 5.12 | 1.34 | 0.34 | 0.956 | Mo 45% |
| 49 | 4.15 to 5.17 | 1.44 | 0.37 | 0.954 | O 48% |
| 50 | 4.21 to 5.19 | 1.25 | 0.33 | 0.953 | O 57% |
| 51 | 4.24 to 5.20 | 1.35 | 0.48 | 0.952 | O 46% |
| 52 | 4.27 to 5.25 | 1.40 | 0.38 | 0.950 | O 46% |
| 53 | 4.42 to 5.30 | 1.38 | 0.38 | 0.949 | Mo 45% |
| 54 | 4.43 to 5.36 | 1.43 | 0.38 | 0.948 | Mo 46% |
| 55 | 4.76 to 5.39 | 1.36 | 0.59 | 0.946 | Mo 50% |
| 56 | 4.91 to 5.47 | 1.40 | 0.48 | 0.944 | Mo 50% |
| 57 | 5.07 to 5.52 | 1.40 | 0.36 | 0.942 | Mo 46% |
| 58 | 5.10 to 5.56 | 1.35 | 0.54 | 0.940 | Mo 48% |
| 59 | 5.23 to 5.63 | 1.39 | 0.53 | 0.938 | Mo 50% |
| 60 | 5.28 to 5.78 | 1.42 | 0.41 | 0.936 | O 48% |
| 61 | 5.30 to 5.82 | 1.51 | 0.36 | 0.935 | Mo 48% |
| 62 | 5.42 to 6.04 | 1.55 | 0.36 | 0.932 | O 49% |
| 63 | 5.56 to 6.11 | 1.39 | 0.47 | 0.930 | Mo 50% |
| 64 | 5.79 to 6.20 | 1.72 | 0.30 | 0.926 | Mo 49% |
| 65 | 6.03 to 6.32 | 1.74 | 0.43 | 0.923 | Mo 51% |
| 66 | 6.07 to 6.57 | 1.81 | 0.36 | 0.920 | Mo 51% |
| 67 | 6.17 to 6.59 | 1.76 | 0.34 | 0.918 | Mo 51% |
| 68 | 6.27 to 6.70 | 1.69 | 0.32 | 0.915 | Mo 51% |
| 69 | 6.39 to 6.73 | 1.74 | 0.33 | 0.913 | Mo 55% |
| 70 | 6.52 to 6.98 | 1.57 | 0.15 | 0.909 | Mo 50% |
| 71 | 6.56 to 7.01 | 1.53 | 0.20 | 0.907 | Mo 51% |
| 72 | 6.64 to 7.22 | 1.54 | 0.19 | 0.905 | Mo 56% |
| 73 | 6.69 to 7.24 | 1.52 | 0.24 | 0.902 | Mo 59% |
| 74 | 6.94 to 7.25 | 1.45 | 0.31 | 0.899 | Mo 57% |
| 75 | 7.03 to 7.33 | 1.39 | 0.28 | 0.897 | Mo 53% |
| 76 | 7.06 to 7.45 | 1.40 | 0.30 | 0.895 | Mo 55% |
| 77 | 7.25 to 7.60 | 1.18 | 0.28 | 0.892 | O 53% |
| 78 | 7.34 to 7.71 | 1.04 | 0.29 | 0.887 | O 54% |
| 79 | 7.47 to 8.01 | 1.07 | 0.24 | 0.881 | Mo 58% |
| 80 | 7.58 to 8.13 | 1.02 | 0.23 | 0.879 | Mo 52% |
| 81 | 7.73 to 8.24 | 0.90 | 0.17 | 0.873 | O 57% |
| 82 | 7.93 to 8.34 | 0.86 | 0.15 | 0.869 | O 55% |
| 83 | 8.11 to 8.45 | 0.87 | 0.14 | 0.866 | Mo 54% |
| 84 | 8.14 to 8.53 | 0.83 | 0.15 | 0.863 | O 50% |
| 85 | 8.34 to 8.63 | 0.74 | 0.08 | 0.860 | O 59% |
| 86 | 8.40 to 8.66 | 0.69 | 0.08 | 0.858 | O 66% |
| 87 | 8.49 to 8.69 | 0.66 | 0.08 | 0.856 | O 70% |
| 88 | 8.58 to 8.78 | 0.66 | 0.05 | 0.854 | O 70% |
| 89 | 8.60 to 8.84 | 0.65 | 0.04 | 0.852 | O 70% |
| 90 | 8.68 to 8.99 | 0.64 | 0.04 | 0.850 | O 76% |
| 91 | 8.73 to 9.06 | 0.63 | 0.04 | 0.848 | O 78% |
| 92 | 8.82 to 9.10 | 0.65 | 0.04 | 0.846 | O 78% |
| 93 | 8.90 to 9.15 | 0.65 | 0.03 | 0.843 | O 82% |
| 94 | 8.98 to 9.28 | 0.66 | 0.04 | 0.840 | O 83% |
| 95 | 9.03 to 9.34 | 0.65 | 0.03 | 0.838 | O 81% |
| 96 | 9.22 to 9.43 | 0.68 | 0.04 | 0.834 | O 84% |
| 97 | 9.29 to 9.49 | 0.68 | 0.04 | 0.832 | O 86% |
| 98 | 9.40 to 9.69 | 0.70 | 0.06 | 0.828 | O 87% |
| 99 | 9.46 to 9.78 | 0.71 | 0.05 | 0.824 | O 87% |
| 100 | 9.55 to 9.98 | 0.74 | 0.06 | 0.819 | O 89% |
| 101 | 9.61 to 10.17 | 0.72 | 0.07 | 0.815 | O 86% |
| 102 | 9.69 to 10.28 | 0.74 | 0.08 | 0.810 | O 86% |
| 103 | 9.73 to 10.37 | 0.74 | 0.07 | 0.806 | O 88% |
| 104 | 9.79 to 10.48 | 0.76 | 0.08 | 0.802 | O 88% |
| 105 | 10.13 to 10.53 | 0.76 | 0.06 | 0.799 | O 87% |
| 106 | 10.28 to 10.57 | 0.79 | 0.05 | 0.795 | O 90% |
| 107 | 10.31 to 10.74 | 0.77 | 0.04 | 0.793 | O 90% |
| 108 | 10.33 to 10.80 | 0.76 | 0.03 | 0.790 | O 89% |
| 109 | 10.62 to 10.83 | 0.75 | 0.04 | 0.786 | O 90% |
| 110 | 10.69 to 10.87 | 0.72 | 0.05 | 0.785 | O 88% |
| 111 | 10.78 to 10.91 | 0.72 | 0.04 | 0.783 | O 88% |
| 112 | 10.82 to 10.99 | 0.72 | 0.03 | 0.781 | O 88% |
| 113 | 10.90 to 11.08 | 0.73 | 0.04 | 0.778 | O 87% |
| 114 | 10.97 to 11.19 | 0.74 | 0.04 | 0.776 | O 87% |
| 115 | 11.00 to 11.25 | 0.75 | 0.03 | 0.774 | O 87% |
| 116 | 11.01 to 11.29 | 0.75 | 0.03 | 0.772 | O 86% |
| 117 | 11.14 to 11.30 | 0.76 | 0.02 | 0.769 | O 87% |
| 118 | 11.24 to 11.37 | 0.75 | 0.03 | 0.766 | O 86% |
| 119 | 11.33 to 11.42 | 0.75 | 0.02 | 0.765 | O 86% |
| 120 | 11.35 to 11.47 | 0.75 | 0.02 | 0.763 | O 86% |
| 121 | 11.44 to 11.52 | 0.75 | 0.03 | 0.761 | O 84% |
| 122 | 11.49 to 11.63 | 0.73 | 0.02 | 0.758 | O 84% |
| 123 | 11.53 to 11.76 | 0.74 | 0.03 | 0.755 | O 85% |
| 124 | 11.55 to 11.81 | 0.76 | 0.03 | 0.753 | O 84% |
| 125 | 11.75 to 11.85 | 0.77 | 0.01 | 0.750 | O 84% |
| 126 | 11.79 to 11.97 | 0.77 | 0.03 | 0.747 | O 84% |
| 127 | 11.85 to 11.99 | 0.76 | 0.02 | 0.746 | O 84% |
| 128 | 11.88 to 12.02 | 0.77 | 0.02 | 0.744 | O 85% |
| 129 | 11.93 to 12.06 | 0.77 | 0.01 | 0.743 | O 86% |
| 130 | 11.97 to 12.09 | 0.76 | 0.02 | 0.741 | O 85% |
| 131 | 12.03 to 12.16 | 0.74 | 0.02 | 0.739 | O 89% |
| 132 | 12.06 to 12.37 | 0.69 | 0.03 | 0.733 | O 87% |
| 133 | 12.32 to 12.80 | 0.70 | 0.03 | 0.724 | O 88% |
| 134 | 12.39 to 12.82 | 0.71 | 0.03 | 0.721 | O 86% |
| 135 | 12.50 to 12.85 | 0.69 | 0.02 | 0.715 | O 86% |
| 136 | 12.67 to 12.99 | 0.68 | 0.03 | 0.710 | O 85% |
| 137 | 12.81 to 13.06 | 0.68 | 0.04 | 0.706 | O 84% |
| 138 | 12.90 to 13.16 | 0.69 | 0.03 | 0.703 | O 84% |
| 139 | 13.06 to 13.32 | 0.69 | 0.04 | 0.698 | O 82% |
| 140 | 13.23 to 13.55 | 0.67 | 0.06 | 0.692 | O 81% |
| 141 | 13.28 to 13.68 | 0.69 | 0.04 | 0.689 | O 79% |
| 142 | 13.32 to 13.92 | 0.66 | 0.04 | 0.683 | O 78% |
| 143 | 13.36 to 14.13 | 0.65 | 0.04 | 0.679 | O 77% |
| 144 | 13.51 to 14.26 | 0.63 | 0.03 | 0.673 | O 77% |
| 145 | 17.18 to 17.63 | 2.99 | 0.03 | 0.544 | O 93% |
| 146 | 17.41 to 17.67 | 2.94 | 0.02 | 0.539 | O 94% |
| 147 | 17.52 to 17.77 | 2.92 | 0.03 | 0.536 | O 94% |
| 148 | 17.54 to 17.79 | 2.90 | 0.03 | 0.533 | O 94% |
| 149 | 17.58 to 18.10 | 2.90 | 0.02 | 0.529 | O 94% |
| 150 | 17.62 to 18.21 | 2.88 | 0.02 | 0.528 | O 94% |
| 151 | 17.69 to 18.22 | 2.88 | 0.02 | 0.526 | O 94% |
| 152 | 17.76 to 18.26 | 2.86 | 0.02 | 0.524 | O 95% |
| 153 | 17.84 to 18.34 | 2.85 | 0.02 | 0.521 | O 95% |
| 154 | 17.87 to 18.37 | 2.84 | 0.03 | 0.520 | O 95% |
| 155 | 17.91 to 18.38 | 2.85 | 0.03 | 0.517 | O 95% |
| 156 | 17.95 to 18.42 | 2.83 | 0.02 | 0.515 | O 95% |
| 157 | 17.95 to 18.55 | 2.82 | 0.02 | 0.514 | O 95% |
| 158 | 18.00 to 18.56 | 2.82 | 0.03 | 0.511 | O 95% |
| 159 | 18.12 to 18.59 | 2.79 | 0.03 | 0.509 | O 95% |
| 160 | 18.14 to 18.65 | 2.80 | 0.05 | 0.508 | O 95% |
| 161 | 18.37 to 18.69 | 2.82 | 0.05 | 0.505 | O 96% |
| 162 | 18.43 to 18.71 | 2.80 | 0.04 | 0.504 | O 96% |
| 163 | 18.48 to 18.76 | 2.76 | 0.03 | 0.501 | O 95% |
| 164 | 18.53 to 18.81 | 2.71 | 0.02 | 0.498 | O 95% |
| 165 | 18.78 to 19.21 | 2.69 | 0.03 | 0.489 | O 97% |
| 166 | 18.89 to 19.25 | 2.69 | 0.04 | 0.486 | O 97% |
| 167 | 18.98 to 19.27 | 2.69 | 0.03 | 0.484 | O 97% |
| 168 | 19.05 to 19.32 | 2.68 | 0.05 | 0.482 | O 97% |
| 169 | 19.09 to 19.37 | 2.67 | 0.05 | 0.480 | O 97% |
| 170 | 19.17 to 19.45 | 2.64 | 0.05 | 0.477 | O 96% |
| 171 | 19.18 to 19.58 | 2.61 | 0.03 | 0.474 | O 96% |
| 172 | 19.27 to 19.66 | 2.62 | 0.08 | 0.472 | O 96% |
| 173 | 19.38 to 19.74 | 2.63 | 0.04 | 0.469 | O 97% |
| 174 | 19.42 to 19.79 | 2.63 | 0.07 | 0.468 | O 97% |
| 175 | 19.54 to 19.91 | 2.60 | 0.04 | 0.463 | O 96% |
| 176 | 19.59 to 19.98 | 2.57 | 0.07 | 0.460 | O 96% |
| 177 | 19.93 to 20.05 | 2.59 | 0.04 | 0.454 | O 96% |
| 178 | 19.96 to 20.06 | 2.56 | 0.02 | 0.453 | O 96% |
| 179 | 19.98 to 20.11 | 2.53 | 0.05 | 0.453 | O 96% |
| 180 | 20.02 to 20.11 | 2.48 | 0.04 | 0.451 | O 95% |

#### Expansion to first order

Warming at a fixed cell builds up a thermal pressure, positive in compression, whose slope with temperature is Σ c·γᵢ/V over the modes, where c is a mode's heat capacity. Letting the cell yield turns that into α = S·Σ c·γ/V. At 300 K, Cv = 2.4083 k per atom and V = 12.660 Å³ per atom, so Cv/V = 2.6265 MPa/K.

| Direction | γ, weighted by heat capacity | Thermal pressure's slope (MPa/K) | α (10⁻⁶/K) |
| --- | --- | --- | --- |
| xx | 2.099 | 5.512 | 9.20 |
| yy | 2.088 | 5.484 | 9.08 |
| zz | 2.129 | 5.591 | 9.59 |
| yz | 0.000 | 0.000 | 0.00 |
| xz | 0.000 | 0.000 | 0.00 |
| xy | 0.000 | 0.000 | 0.00 |

The first three add up to a volume coefficient of 27.9×10⁻⁶/K, and the shears are engineering strains. The tensor's principal values are 9.1, 9.2, 9.6×10⁻⁶/K. Zero-point motion alone swells the static cell by 0.65% in volume. The heat capacity at constant pressure adds T·V·α·C·α, which is 0.0424 k per atom at 300 K.

| T (K) | γ = αBV/Cv | α along a (10⁻⁶/K) | along b | along c | α volume | Volume over the static one (%) | Cp (J/(K mol of atoms)) |
| --- | --- | --- | --- | --- | --- | --- | --- |
| 30 | 6.389 | 2.91 | 2.65 | 3.30 | 8.86 | 0.667 | 2.102 |
| 40 | 5.148 | 3.59 | 3.35 | 3.97 | 10.92 | 0.677 | 3.215 |
| 50 | 4.390 | 4.14 | 3.92 | 4.51 | 12.57 | 0.688 | 4.341 |
| 75 | 3.380 | 5.16 | 4.97 | 5.51 | 15.64 | 0.724 | 7.025 |
| 100 | 2.866 | 5.90 | 5.73 | 6.24 | 17.86 | 0.766 | 9.477 |
| 125 | 2.569 | 6.50 | 6.34 | 6.85 | 19.69 | 0.813 | 11.665 |
| 150 | 2.391 | 7.03 | 6.88 | 7.39 | 21.30 | 0.864 | 13.574 |
| 200 | 2.214 | 7.94 | 7.81 | 8.32 | 24.06 | 0.978 | 16.614 |
| 250 | 2.140 | 8.66 | 8.53 | 9.05 | 26.24 | 1.104 | 18.802 |
| 300 | 2.105 | 9.20 | 9.08 | 9.59 | 27.87 | 1.239 | 20.376 |
| 350 | 2.087 | 9.60 | 9.48 | 10.00 | 29.08 | 1.382 | 21.527 |
| 400 | 2.076 | 9.90 | 9.78 | 10.30 | 29.99 | 1.530 | 22.391 |
| 450 | 2.070 | 10.13 | 10.01 | 10.53 | 30.67 | 1.681 | 23.055 |
| 500 | 2.066 | 10.31 | 10.19 | 10.71 | 31.20 | 1.836 | 23.582 |
| 600 | 2.061 | 10.55 | 10.43 | 10.95 | 31.93 | 2.152 | 24.364 |
| 700 | 2.058 | 10.71 | 10.59 | 11.11 | 32.40 | 2.474 | 24.927 |
| 800 | 2.056 | 10.81 | 10.70 | 11.21 | 32.72 | 2.800 | 25.364 |
| 900 | 2.055 | 10.89 | 10.77 | 11.29 | 32.95 | 3.128 | 25.723 |
| 1000 | 2.055 | 10.94 | 10.83 | 11.34 | 33.11 | 3.458 | 26.033 |

Under 30 K the mesh is too coarse for the few modes that count.

#### The quasi-harmonic approximation over volume

At each of these volumes the cell's shape and the atoms were relaxed in the static potential, and the phonons were calculated again. Energies are in meV per atom, the static one being measured from the static minimum.

| Change (%) | Volume (Å³/atom) | Static energy | Static pressure (GPa) | Lowest mode (THz) | Mean (THz) | Phonons' free energy at 0 K | 300 K | 600 K | 900 K | In the fit |
| --- | --- | --- | --- | --- | --- | --- | --- | --- | --- | --- |
| −3.5 | 12.217 | 10.28 | 7.696 | 0.54 | 10.023 | 62.18 | 28.71 | −66.23 | −198.39 | yes |
| −2.0 | 12.406 | 3.26 | 4.206 | 0.52 | 9.772 | 60.62 | 26.04 | −70.75 | −204.92 | yes |
| −1.0 | 12.533 | 0.80 | 2.042 | 0.50 | 9.605 | 59.58 | 24.20 | −73.90 | −209.48 | yes |
| 0.0 | 12.660 | 0.00 | 0.000 | 0.49 | 9.439 | 58.56 | 22.30 | −77.18 | −214.25 | yes |
| 1.0 | 12.786 | 0.77 | −1.926 | 0.46 | 9.274 | 57.53 | 20.29 | −80.69 | −219.35 | yes |
| 2.0 | 12.913 | 3.02 | −3.743 | 0.13 | 9.109 | 56.51 | 18.09 | −84.60 | −225.07 | no |
| 3.5 | 13.103 | 8.92 | −6.102 | 0.38i | 8.891 | 55.15 | 16.08 | −87.88 | −229.73 | no |
| 5.0 | 13.293 | 17.35 | −8.095 | 0.39i | 8.693 | 53.93 | 14.61 | −90.17 | −232.97 | no |
| 7.0 | 13.546 | 32.08 | −10.498 | 0.25 | 8.435 | 52.32 | 12.49 | −93.70 | −238.09 | no |
| 9.5 | 13.862 | 55.53 | −13.178 | 0.38 | 8.111 | 50.32 | 9.74 | −98.27 | −244.67 | no |

Modes that are imaginary or under 0.1 THz are left out of the sums, and take their entropy with them. So the fit uses the longest run of volumes round the static one in which a real lowest mode keeps a third of its frequency, the share that is left out changes by under 0.05%, the cell relaxed, and the results lie on smooth curves.

The static energy is fitted by a third-order Birch–Murnaghan curve, which gives the calculated pressures within 0.01 GPa, and the phonons' free energy by a parabola, which misses it at 300 K by at most 0.016 meV per atom. Their sum F is least at the equilibrium volume. There B = V·∂²F/∂V², α = (∂s/∂V)/B with s the entropy, and Cp = Cv + T·V·B·α².

| T (K) | Volume (Å³/atom) | B (GPa) | α volume (10⁻⁶/K) | The same to first order | Cp (J/(K mol of atoms)) |
| --- | --- | --- | --- | --- | --- |
| 0 | 12.7441 | 192.5 | 0.0 | 0.0 | 0.000 |
| 50 | 12.7491 | 191.1 | 14.2 | 12.6 | 4.424 |
| 75 | 12.7541 | 190.0 | 17.6 | 15.6 | 7.118 |
| 100 | 12.7602 | 188.9 | 20.1 | 17.9 | 9.583 |
| 125 | 12.7669 | 187.6 | 22.3 | 19.7 | 11.791 |
| 150 | 12.7745 | 186.3 | 24.3 | 21.3 | 13.726 |

By 200 K the least free energy has left the volumes in the fit, and no value is given.

#### Error bars

The first-order calculation was repeated with a supercell of 1440 atoms, a mesh of 6×6×4 and strains of ±1.0%. Its lowest mode is 0.56 THz. At 300 K the two runs give the following.

| Run | α along a (10⁻⁶/K) | along b | along c | α volume | γ = αBV/Cv | Static B (GPa) | Cp (J/(K mol of atoms)) | Entropy (J/(K mol of atoms)) |
| --- | --- | --- | --- | --- | --- | --- | --- | --- |
| Main | 9.20 | 9.08 | 9.59 | 27.87 | 2.11 | 198.39 | 20.38 | 23.69 |
| Repeated | 9.12 | 9.06 | 9.61 | 27.79 | 2.10 | 198.51 | 20.37 | 23.69 |

The route over volume ends at 150 K, so the two theories' difference there is carried to 300 K in proportion to the temperature.

| Value | Source | Arithmetic | Change |
| --- | --- | --- | --- |
| Volume expansion, first order (10⁻⁶/K) | supercell, mesh and strain | 27.79 − 27.87 | −0.08 |
| Volume expansion, first order (10⁻⁶/K) | the two theories | (24.30 − 21.30) × 300/150 | 6.00 |
| Grüneisen parameter, αBV/Cv | supercell, mesh and strain | 2.10 − 2.11 | −0.01 |
| Grüneisen parameter, αBV/Cv | the two theories | 6.00 × 0.0755, which is BV/Cv in 10⁶ K | 0.45 |
| Cp (J/(K mol of atoms)) | supercell, mesh and strain | 20.37 − 20.38 | −0.01 |
| Cp (J/(K mol of atoms)) | the expansion's bar | 2 × 6.00/27.87 × 0.35, which is Cp − Cv | 0.15 |
| Vibrational entropy (J/(K mol of atoms)) | supercell, mesh and strain | 23.69 − 23.69 | 0.00 |
| Static bulk modulus (GPa) | supercell, mesh and strain | 198.51 − 198.39 | 0.12 |

A value's bar is the root of the sum of the squares of its changes, and at least one in the last place that is printed.

### The polymorph's values

| At 300 K | Value | Error bar | The bar covers | Spread among orderings |
| --- | --- | --- | --- | --- |
| Volume expansion, first order (10⁻⁶/K) | 27.1 | ±5.9 | supercell, mesh and strain; the two theories | 1.3 |
| Grüneisen parameter, αBV/Cv | 2.04 | ±0.44 | supercell, mesh and strain; the two theories | 0.11 |
| Cp (J/(K mol of atoms)) | 20.36 | ±0.15 | supercell, mesh and strain; the expansion's bar | 0.03 |
| Vibrational entropy (J/(K mol of atoms)) | 23.68 | ±0.01 | supercell, mesh and strain | 0.03 |
| Static bulk modulus (GPa) | 197.7 | ±0.1 | supercell, mesh and strain | 1.5 |
| Cp (J/(g K)) | 0.353 | ±0.003 | supercell, mesh and strain; the expansion's bar | 0.001 |
| Debye temperature of the hot limit, from the mean square frequency (K) | 685 | not calculated | nothing | 0 |

The linear expansion of ordering F1-240 at 300 K, to first order and in 10⁻⁶/K, is:

| Run | Along a | Along b | Along c | Least principal value | Middle | Greatest |
| --- | --- | --- | --- | --- | --- | --- |
| Main | 8.7 | 9.1 | 10.2 | 8.7 | 9.1 | 10.2 |
| Repeated with other settings | 8.3 | 8.8 | 10.5 | 8.3 | 8.8 | 10.5 |

As a test, six supercells were drawn from the harmonic phonons' own distribution of displacements, with zero-point motion. This is the rms force that the harmonic constants miss in them, as a share of the whole, at the first of 100, 300 and 600 K where it passes 40%. The test's supercell is smaller than the phonons', and has harmonic constants of its own. A large share need not shift an element's mean frequency much.

| T (K) | All atoms of ordering F1-240 | Mo | Sr | Ba | Pb | O |
| --- | --- | --- | --- | --- | --- | --- |
| 300 | 25% | 25% | 28% | 20% | 65% | 21% |

| T (K) | All atoms of ordering F1-34 | Mo | Sr | Ba | Pb | O |
| --- | --- | --- | --- | --- | --- | --- |
| 300 | 23% | 24% | 27% | 21% | 52% | 19% |

| T (K) | All atoms of ordering F1-106 | Mo | Ba | Sr | Pb | O |
| --- | --- | --- | --- | --- | --- | --- |
| 300 | 23% | 24% | 20% | 30% | 58% | 19% |

Each error bar is the weighted mean of the orderings' own. No bar covers anharmonicity beyond the quasi-harmonic level or the functional's error. The potential has no spins, so magnetic order, its heat capacity and its coupling to the lattice are left out. For Pb in ordering F1-240 65% of the rms force isn't harmonic at 300 K, so that element's motion is rough from there. For Pb in ordering F1-34 52% of the rms force isn't harmonic at 300 K, so that element's motion is rough from there. For Pb in ordering F1-106 58% of the rms force isn't harmonic at 300 K, so that element's motion is rough from there. No separate long-range electric term is added to the phonons, so the splitting of longitudinal from transverse optical modes is missing at Γ and rough near it. Values above room temperature assume that the phase survives. The electrons' heat capacity is left out.

## Thermal conductivity of the lattice of polymorph F1

The phonons here are calculated in the learned interatomic potential that was used for the structure search.

Phonons carry heat in two ways. Each mode travels as a particle until it is scattered, which gives κ = Σ c·v·v·τ/V from its heat capacity c, group velocity v and lifetime τ. Where branches lie closer together than their widths, heat also passes between them like a wave. That second part, the coherence, comes from the terms of the Green–Kubo formula that join two different branches at one wave vector, each weighted by a Lorentzian of their difference in frequency with the sum of their widths. It is negligible in simple crystals, but its share grows with temperature, and it can dominate in large or soft cells. Both need the modes' widths, and so the cubic part of the energy.

Polymorph F1 is an ensemble of orderings. The values are for ordering F1-240 (Pmm2, 60 atoms), ordering F1-34 (Pmm2, 60 atoms) and ordering F1-106 (Pmm2, 60 atoms), which stand for 44%, 29% and 25% of its weight at 300 K, each for itself and for any uncalculated orderings that are assigned to it. Its values are their averages with those weights, scaled to add up to one, at every temperature, and a spread is their weighted standard deviation. Each is a periodic ordering, so disorder within a crystal isn't included.

### Ordering F1-240

The structure (60 atoms in the primitive cell) is at rest in the potential, and its harmonic constants come from a supercell of 3420 atoms.

#### How anharmonic it is

Six supercells were drawn at each temperature from the harmonic phonons' own distribution of displacements, with zero-point motion and without modes under 0.3 THz. The measure is the rms of the force that the harmonic constants miss, over the rms of the whole force. The test's supercell is smaller than the phonons', and has harmonic constants of its own. Perturbation theory is taken here to be rough where that passes 0.4.

| T (K) | All atoms | Mo | Sr | Ba | Pb | O |
| --- | --- | --- | --- | --- | --- | --- |
| 100 | 0.148 | 0.180 | 0.186 | 0.143 | 0.302 | 0.120 |
| 300 | 0.251 | 0.252 | 0.284 | 0.198 | 0.649 | 0.206 |
| 600 | 0.353 | 0.299 | 0.402 | 0.259 | 0.767 | 0.299 |

#### Third-order force constants

Each atom of the primitive cell was moved by ±0.03 Å along each axis, together with each atom within 5.05 Å of it, in a supercell of 240 atoms. That took 110,160 supercells. From the force F on a third atom, Φ = −[F(+,+) − F(+,−) − F(−,+) + F(−,−)]/(4h²), where h is the step. The constants were kept for the 74,580 ordered sets of three atoms, the first in the primitive cell, that all lie within that range of one another. They should not depend on the order of the three, and averaging over the orders changed them by 0.69%. They should also sum to zero over any one atom, since moving the whole crystal costs nothing. The cut-off breaks that rule slightly, and restoring it changed them by 3.77%.

#### Widths

A mode decays into two others, or merges with one, at a rate given by the golden rule, and its width is that rate over 2π. The sum runs over a mesh of 75 wave vectors, of which 18 are distinct, with tetrahedra for the conservation of energy. Natural isotopes add a width that doesn't depend on temperature. Widths here are full widths in THz, and a lifetime is τ = 1/(2π × width). These are the optical modes at Γ. The rule fails for a mode that is wider than its frequency, and overstates the isotopes' width in a flat branch. No separate long-range electric term is added to the phonons, so the splitting of longitudinal from transverse optical modes is missing at Γ and rough near it.

| Mode | THz | Width at 100 K | 300 K | 600 K | From isotopes | Lifetime at 300 K (ps) |
| --- | --- | --- | --- | --- | --- | --- |
| 4 | 0.68 | 0.0054 | 0.0234 | 0.0503 | 0.0000 | 6.81 |
| 5 | 0.72 | 0.0047 | 0.0169 | 0.0349 | 0.0000 | 9.42 |
| 6 | 0.72 | 0.0047 | 0.0167 | 0.0344 | 0.0000 | 9.49 |
| 7 | 0.96 | 0.0045 | 0.0195 | 0.0423 | 0.0000 | 8.14 |
| 8 | 1.01 | 0.0061 | 0.0239 | 0.0498 | 0.0000 | 6.66 |
| 9 | 1.05 | 0.0047 | 0.0203 | 0.0436 | 0.0001 | 7.80 |
| 10 | 1.12 | 0.0060 | 0.0244 | 0.0511 | 0.0001 | 6.52 |
| 11 | 1.19 | 0.0052 | 0.0206 | 0.0428 | 0.0001 | 7.69 |
| 12 | 1.24 | 0.0047 | 0.0198 | 0.0417 | 0.0000 | 8.02 |
| 13 | 1.65 | 0.0108 | 0.0383 | 0.0789 | 0.0000 | 4.16 |
| 14 | 1.66 | 0.0092 | 0.0338 | 0.0703 | 0.0000 | 4.71 |
| 15 | 1.88 | 0.0168 | 0.0563 | 0.1147 | 0.0000 | 2.83 |
| 16 | 2.48 | 0.0121 | 0.0445 | 0.0916 | 0.0002 | 3.56 |
| 17 | 2.49 | 0.0491 | 0.1907 | 0.3966 | 0.0000 | 0.834 |
| 18 | 2.53 | 0.0122 | 0.0432 | 0.0886 | 0.0001 | 3.68 |
| 19 | 2.79 | 0.0120 | 0.0506 | 0.1054 | 0.0004 | 3.12 |
| 20 | 2.87 | 0.0272 | 0.1050 | 0.2176 | 0.0002 | 1.51 |
| 21 | 2.88 | 0.0097 | 0.0402 | 0.0840 | 0.0007 | 3.89 |
| 22 | 2.90 | 0.0082 | 0.0342 | 0.0712 | 0.0004 | 4.60 |
| 23 | 2.90 | 0.0139 | 0.0553 | 0.1147 | 0.0016 | 2.79 |
| 24 | 2.92 | 0.0106 | 0.0454 | 0.0949 | 0.0009 | 3.43 |
| 25 | 2.93 | 0.0205 | 0.0837 | 0.1749 | 0.0009 | 1.88 |
| 26 | 2.98 | 0.0168 | 0.0686 | 0.1429 | 0.0006 | 2.30 |
| 27 | 3.00 | 0.0102 | 0.0415 | 0.0860 | 0.0012 | 3.73 |
| 28 | 3.05 | 0.0154 | 0.0634 | 0.1323 | 0.0007 | 2.48 |
| 29 | 3.06 | 0.0103 | 0.0425 | 0.0886 | 0.0007 | 3.68 |
| 30 | 3.15 | 0.0083 | 0.0327 | 0.0675 | 0.0008 | 4.75 |
| 31 | 3.17 | 0.0234 | 0.0960 | 0.2005 | 0.0006 | 1.65 |
| 32 | 3.29 | 0.0092 | 0.0353 | 0.0727 | 0.0009 | 4.40 |
| 33 | 3.41 | 0.0113 | 0.0450 | 0.0934 | 0.0009 | 3.47 |
| 34 | 3.52 | 0.0112 | 0.0419 | 0.0862 | 0.0006 | 3.75 |
| 35 | 3.54 | 0.0107 | 0.0403 | 0.0827 | 0.0005 | 3.90 |
| 36 | 3.56 | 0.0084 | 0.0329 | 0.0682 | 0.0004 | 4.79 |
| 37 | 3.59 | 0.0281 | 0.0971 | 0.1983 | 0.0003 | 1.63 |
| 38 | 3.66 | 0.0247 | 0.0844 | 0.1718 | 0.0002 | 1.88 |
| 39 | 3.76 | 0.0120 | 0.0396 | 0.0804 | 0.0002 | 4.00 |
| 40 | 3.76 | 0.0174 | 0.0632 | 0.1297 | 0.0005 | 2.50 |
| 41 | 3.80 | 0.0175 | 0.0637 | 0.1310 | 0.0003 | 2.49 |
| 42 | 3.86 | 0.0198 | 0.0720 | 0.1478 | 0.0003 | 2.20 |
| 43 | 3.92 | 0.0363 | 0.1242 | 0.2531 | 0.0003 | 1.28 |
| 44 | 3.97 | 0.0157 | 0.0566 | 0.1160 | 0.0004 | 2.79 |
| 45 | 3.99 | 0.0284 | 0.0968 | 0.1974 | 0.0005 | 1.64 |
| 46 | 4.03 | 0.0182 | 0.0632 | 0.1293 | 0.0012 | 2.47 |
| 47 | 4.04 | 0.0116 | 0.0440 | 0.0911 | 0.0011 | 3.52 |
| 48 | 4.07 | 0.0221 | 0.0771 | 0.1578 | 0.0004 | 2.05 |
| 49 | 4.07 | 0.0367 | 0.1278 | 0.2614 | 0.0004 | 1.24 |
| 50 | 4.11 | 0.0110 | 0.0397 | 0.0818 | 0.0007 | 3.93 |
| 51 | 4.20 | 0.0150 | 0.0530 | 0.1087 | 0.0011 | 2.94 |
| 52 | 4.29 | 0.0219 | 0.0769 | 0.1575 | 0.0014 | 2.03 |
| 53 | 4.51 | 0.0604 | 0.2036 | 0.4153 | 0.0001 | 0.781 |
| 54 | 4.59 | 0.0395 | 0.1375 | 0.2819 | 0.0002 | 1.16 |
| 55 | 4.61 | 0.0439 | 0.1553 | 0.3193 | 0.0002 | 1.02 |
| 56 | 4.63 | 0.0371 | 0.1327 | 0.2733 | 0.0002 | 1.20 |
| 57 | 4.96 | 0.0092 | 0.0349 | 0.0741 | 0.0064 | 3.85 |
| 58 | 4.98 | 0.0106 | 0.0400 | 0.0846 | 0.0031 | 3.70 |
| 59 | 5.02 | 0.0326 | 0.1242 | 0.2576 | 0.0003 | 1.28 |
| 60 | 5.14 | 0.0102 | 0.0384 | 0.0816 | 0.0033 | 3.81 |
| 61 | 5.15 | 0.0110 | 0.0425 | 0.0911 | 0.0050 | 3.35 |
| 62 | 5.17 | 0.0375 | 0.1376 | 0.2845 | 0.0003 | 1.15 |
| 63 | 5.54 | 0.0089 | 0.0362 | 0.0798 | 0.0040 | 3.96 |
| 64 | 5.88 | 0.1022 | 0.3131 | 0.6313 | 0.0015 | 0.506 |
| 65 | 5.95 | 0.0842 | 0.2426 | 0.4860 | 0.0019 | 0.651 |
| 66 | 6.63 | 0.0583 | 0.1724 | 0.3484 | 0.0036 | 0.905 |
| 67 | 6.64 | 0.0719 | 0.2275 | 0.4635 | 0.0039 | 0.688 |
| 68 | 6.65 | 0.0659 | 0.2112 | 0.4312 | 0.0043 | 0.739 |
| 69 | 6.66 | 0.0538 | 0.1601 | 0.3233 | 0.0045 | 0.967 |
| 70 | 6.88 | 0.0323 | 0.1122 | 0.2341 | 0.0056 | 1.35 |
| 71 | 6.89 | 0.0354 | 0.1230 | 0.2567 | 0.0057 | 1.24 |
| 72 | 7.08 | 0.0723 | 0.2346 | 0.4790 | 0.0050 | 0.664 |
| 73 | 7.20 | 0.0645 | 0.2122 | 0.4368 | 0.0060 | 0.729 |
| 74 | 7.25 | 0.0484 | 0.1690 | 0.3552 | 0.0040 | 0.920 |
| 75 | 7.26 | 0.0532 | 0.1759 | 0.3632 | 0.0038 | 0.886 |
| 76 | 7.42 | 0.0516 | 0.1700 | 0.3533 | 0.0018 | 0.926 |
| 77 | 7.54 | 0.0528 | 0.1652 | 0.3418 | 0.0022 | 0.951 |
| 78 | 7.58 | 0.1474 | 0.4788 | 0.9785 | 0.0034 | 0.330 |
| 79 | 7.88 | 0.0509 | 0.1759 | 0.3717 | 0.0018 | 0.896 |
| 80 | 7.95 | 0.1212 | 0.3989 | 0.8216 | 0.0124 | 0.387 |
| 81 | 7.95 | 0.1243 | 0.4093 | 0.8390 | 0.0083 | 0.381 |
| 82 | 8.20 | 0.0839 | 0.2748 | 0.5679 | 0.0046 | 0.570 |
| 83 | 8.31 | 0.0651 | 0.2158 | 0.4448 | 0.0084 | 0.710 |
| 84 | 8.41 | 0.0703 | 0.2263 | 0.4687 | 0.0021 | 0.697 |
| 85 | 8.41 | 0.0642 | 0.2148 | 0.4487 | 0.0017 | 0.735 |
| 86 | 8.48 | 0.0793 | 0.2495 | 0.5121 | 0.0009 | 0.636 |
| 87 | 8.61 | 0.0741 | 0.2365 | 0.4909 | 0.0022 | 0.667 |
| 88 | 8.61 | 0.0922 | 0.2819 | 0.5775 | 0.0018 | 0.561 |
| 89 | 8.63 | 0.0625 | 0.2005 | 0.4144 | 0.0005 | 0.792 |
| 90 | 8.76 | 0.0593 | 0.1991 | 0.4163 | 0.0012 | 0.794 |
| 91 | 8.87 | 0.0429 | 0.1469 | 0.3079 | 0.0019 | 1.07 |
| 92 | 8.91 | 0.1199 | 0.3997 | 0.8225 | 0.0011 | 0.397 |
| 93 | 9.03 | 0.0605 | 0.1923 | 0.3975 | 0.0007 | 0.825 |
| 94 | 9.03 | 0.0639 | 0.1979 | 0.4070 | 0.0009 | 0.801 |
| 95 | 9.35 | 0.0758 | 0.2323 | 0.4749 | 0.0007 | 0.683 |
| 96 | 9.36 | 0.0596 | 0.1921 | 0.3988 | 0.0005 | 0.826 |
| 97 | 9.47 | 0.0977 | 0.3174 | 0.6536 | 0.0013 | 0.499 |
| 98 | 9.49 | 0.0694 | 0.2148 | 0.4418 | 0.0008 | 0.738 |
| 99 | 9.52 | 0.0608 | 0.1965 | 0.4078 | 0.0016 | 0.803 |
| 100 | 9.90 | 0.0783 | 0.2422 | 0.4986 | 0.0007 | 0.655 |
| 101 | 10.12 | 0.0552 | 0.1623 | 0.3272 | 0.0011 | 0.974 |
| 102 | 10.16 | 0.0413 | 0.1369 | 0.2904 | 0.0010 | 1.15 |
| 103 | 10.20 | 0.0544 | 0.1528 | 0.3074 | 0.0005 | 1.04 |
| 104 | 10.21 | 0.0505 | 0.1421 | 0.2855 | 0.0006 | 1.12 |
| 105 | 10.34 | 0.0514 | 0.1494 | 0.3011 | 0.0010 | 1.06 |
| 106 | 10.49 | 0.0683 | 0.1855 | 0.3696 | 0.0007 | 0.854 |
| 107 | 10.61 | 0.0633 | 0.1822 | 0.3661 | 0.0012 | 0.868 |
| 108 | 10.69 | 0.0568 | 0.1562 | 0.3122 | 0.0013 | 1.01 |
| 109 | 10.75 | 0.1026 | 0.2756 | 0.5497 | 0.0030 | 0.571 |
| 110 | 10.77 | 0.0982 | 0.2672 | 0.5353 | 0.0017 | 0.592 |
| 111 | 10.84 | 0.1179 | 0.3237 | 0.6525 | 0.0060 | 0.483 |
| 112 | 10.95 | 0.0910 | 0.2461 | 0.4933 | 0.0043 | 0.636 |
| 113 | 11.01 | 0.0983 | 0.2532 | 0.5053 | 0.0031 | 0.621 |
| 114 | 11.07 | 0.0998 | 0.2633 | 0.5270 | 0.0055 | 0.592 |
| 115 | 11.20 | 0.0641 | 0.1749 | 0.3495 | 0.0012 | 0.904 |
| 116 | 11.26 | 0.0874 | 0.2335 | 0.4694 | 0.0037 | 0.671 |
| 117 | 11.31 | 0.0693 | 0.1810 | 0.3624 | 0.0029 | 0.865 |
| 118 | 11.35 | 0.0618 | 0.1619 | 0.3253 | 0.0014 | 0.975 |
| 119 | 11.42 | 0.0772 | 0.2069 | 0.4159 | 0.0016 | 0.763 |
| 120 | 11.44 | 0.0600 | 0.1615 | 0.3266 | 0.0047 | 0.958 |
| 121 | 11.44 | 0.0715 | 0.1878 | 0.3723 | 0.0042 | 0.829 |
| 122 | 11.61 | 0.0783 | 0.2067 | 0.4120 | 0.0033 | 0.758 |
| 123 | 11.69 | 0.0758 | 0.2100 | 0.4271 | 0.0019 | 0.751 |
| 124 | 11.70 | 0.0753 | 0.2106 | 0.4266 | 0.0027 | 0.746 |
| 125 | 11.77 | 0.0768 | 0.2008 | 0.3982 | 0.0019 | 0.785 |
| 126 | 11.78 | 0.0701 | 0.1867 | 0.3741 | 0.0046 | 0.832 |
| 127 | 11.96 | 0.0773 | 0.2085 | 0.4178 | 0.0044 | 0.748 |
| 128 | 12.01 | 0.0639 | 0.1752 | 0.3528 | 0.0092 | 0.863 |
| 129 | 12.09 | 0.0765 | 0.2161 | 0.4398 | 0.0051 | 0.720 |
| 130 | 12.32 | 0.0525 | 0.1422 | 0.2866 | 0.0030 | 1.10 |
| 131 | 12.33 | 0.0784 | 0.2175 | 0.4369 | 0.0024 | 0.724 |
| 132 | 12.40 | 0.0681 | 0.1747 | 0.3445 | 0.0007 | 0.907 |
| 133 | 12.46 | 0.0462 | 0.1210 | 0.2421 | 0.0024 | 1.29 |
| 134 | 12.49 | 0.0369 | 0.0971 | 0.1948 | 0.0011 | 1.62 |
| 135 | 12.51 | 0.0423 | 0.1059 | 0.2101 | 0.0023 | 1.47 |
| 136 | 12.77 | 0.0899 | 0.2350 | 0.4646 | 0.0015 | 0.673 |
| 137 | 12.85 | 0.0658 | 0.1777 | 0.3549 | 0.0013 | 0.889 |
| 138 | 13.17 | 0.0426 | 0.1110 | 0.2215 | 0.0009 | 1.42 |
| 139 | 13.21 | 0.0521 | 0.1375 | 0.2745 | 0.0019 | 1.14 |
| 140 | 13.45 | 0.0564 | 0.1506 | 0.3008 | 0.0037 | 1.03 |
| 141 | 13.76 | 0.0421 | 0.1162 | 0.2354 | 0.0017 | 1.35 |
| 142 | 13.98 | 0.0459 | 0.1198 | 0.2409 | 0.0016 | 1.31 |
| 143 | 14.21 | 0.0304 | 0.0891 | 0.1822 | 0.0002 | 1.78 |
| 144 | 14.24 | 0.0274 | 0.0845 | 0.1741 | 0.0000 | 1.88 |
| 145 | 17.17 | 0.0903 | 0.2146 | 0.4190 | 0.0010 | 0.738 |
| 146 | 17.37 | 0.1135 | 0.3240 | 0.6506 | 0.0014 | 0.489 |
| 147 | 17.46 | 0.0976 | 0.2169 | 0.4174 | 0.0122 | 0.695 |
| 148 | 17.52 | 0.1121 | 0.2425 | 0.4649 | 0.0070 | 0.638 |
| 149 | 17.63 | 0.1877 | 0.5862 | 1.1876 | 0.0022 | 0.270 |
| 150 | 17.69 | 0.1203 | 0.2356 | 0.4422 | 0.0204 | 0.622 |
| 151 | 17.78 | 0.1525 | 0.3822 | 0.7511 | 0.0139 | 0.402 |
| 152 | 17.81 | 0.1191 | 0.3086 | 0.6099 | 0.0140 | 0.493 |
| 153 | 17.82 | 0.1997 | 0.6422 | 1.3054 | 0.0026 | 0.247 |
| 154 | 18.10 | 0.1360 | 0.3879 | 0.7765 | 0.0053 | 0.405 |
| 155 | 18.15 | 0.1582 | 0.4482 | 0.8953 | 0.0074 | 0.349 |
| 156 | 18.22 | 0.1565 | 0.4681 | 0.9424 | 0.0036 | 0.337 |
| 157 | 18.28 | 0.0843 | 0.1700 | 0.3205 | 0.0069 | 0.900 |
| 158 | 18.32 | 0.1121 | 0.3087 | 0.6143 | 0.0053 | 0.507 |
| 159 | 18.52 | 0.1044 | 0.2264 | 0.4320 | 0.0070 | 0.682 |
| 160 | 18.54 | 0.1100 | 0.2140 | 0.3994 | 0.0111 | 0.707 |
| 161 | 18.62 | 0.1182 | 0.2298 | 0.4286 | 0.0110 | 0.661 |
| 162 | 18.68 | 0.0692 | 0.1259 | 0.2315 | 0.0122 | 1.15 |
| 163 | 18.81 | 0.0881 | 0.1498 | 0.2716 | 0.0192 | 0.941 |
| 164 | 18.86 | 0.2027 | 0.3817 | 0.7065 | 0.0245 | 0.392 |
| 165 | 18.87 | 0.1679 | 0.2945 | 0.5372 | 0.0170 | 0.511 |
| 166 | 18.92 | 0.2932 | 0.6197 | 1.1718 | 0.0279 | 0.246 |
| 167 | 18.94 | 0.1205 | 0.2204 | 0.4056 | 0.0223 | 0.656 |
| 168 | 18.98 | 0.2998 | 0.6445 | 1.2224 | 0.0231 | 0.238 |
| 169 | 18.99 | 0.0846 | 0.1705 | 0.3194 | 0.0183 | 0.843 |
| 170 | 19.03 | 0.2152 | 0.4409 | 0.8288 | 0.0153 | 0.349 |
| 171 | 19.12 | 0.1669 | 0.3070 | 0.5653 | 0.0176 | 0.490 |
| 172 | 19.16 | 0.0947 | 0.1643 | 0.2987 | 0.0132 | 0.897 |
| 173 | 19.19 | 0.1717 | 0.3004 | 0.5473 | 0.0158 | 0.503 |
| 174 | 19.34 | 0.1505 | 0.2810 | 0.5186 | 0.0316 | 0.509 |
| 175 | 19.35 | 0.1379 | 0.2370 | 0.4298 | 0.0319 | 0.592 |
| 176 | 19.36 | 0.0793 | 0.1444 | 0.2652 | 0.0590 | 0.782 |
| 177 | 19.38 | 0.1406 | 0.2571 | 0.4726 | 0.0475 | 0.523 |
| 178 | 19.40 | 0.1157 | 0.2030 | 0.3697 | 0.0275 | 0.691 |
| 179 | 19.49 | 0.1931 | 0.3156 | 0.5657 | 0.0192 | 0.475 |
| 180 | 19.52 | 0.1552 | 0.2808 | 0.5147 | 0.0264 | 0.518 |

Over the whole mesh at 300 K, with the branches numbered by frequency and the means weighted by heat capacity:

| Branch | Mean THz | Heat capacity (kJ/(m³ K)) | Mean speed (km/s) | Mean width (THz) | Particle conductivity (mW/(m K)) |
| --- | --- | --- | --- | --- | --- |
| 1 | 0.77 | 17.9 | 0.456 | 0.0147 | 19.0 |
| 2 | 0.87 | 17.9 | 0.593 | 0.0154 | 45.9 |
| 3 | 0.95 | 17.9 | 0.442 | 0.0191 | 12.7 |
| 4 | 1.02 | 18.1 | 0.420 | 0.0182 | 20.9 |
| 5 | 1.06 | 18.1 | 0.375 | 0.0188 | 25.4 |
| 6 | 1.10 | 18.1 | 0.323 | 0.0180 | 7.5 |
| 7 | 1.18 | 18.1 | 0.341 | 0.0183 | 8.2 |
| 8 | 1.22 | 18.1 | 0.453 | 0.0179 | 12.1 |
| 9 | 1.28 | 18.1 | 0.415 | 0.0195 | 9.9 |
| 10 | 1.41 | 18.1 | 0.530 | 0.0196 | 28.0 |
| 11 | 1.48 | 18.1 | 0.384 | 0.0238 | 8.7 |
| 12 | 1.55 | 18.1 | 0.305 | 0.0308 | 5.5 |
| 13 | 2.00 | 18.0 | 1.705 | 0.0539 | 60.8 |
| 14 | 2.09 | 18.0 | 1.667 | 0.0696 | 45.8 |
| 15 | 2.39 | 18.0 | 1.476 | 0.0532 | 51.7 |
| 16 | 2.50 | 17.9 | 1.266 | 0.0467 | 41.2 |
| 17 | 2.66 | 17.9 | 1.083 | 0.0496 | 32.3 |
| 18 | 2.73 | 17.9 | 0.459 | 0.0499 | 5.9 |
| 19 | 2.81 | 17.9 | 0.603 | 0.0493 | 10.0 |
| 20 | 2.86 | 17.9 | 0.422 | 0.0463 | 6.6 |
| 21 | 2.90 | 17.9 | 0.398 | 0.0472 | 5.6 |
| 22 | 2.94 | 17.8 | 0.195 | 0.0495 | 0.9 |
| 23 | 2.98 | 17.8 | 0.362 | 0.0512 | 3.2 |
| 24 | 3.02 | 17.8 | 0.341 | 0.0500 | 2.8 |
| 25 | 3.06 | 17.8 | 0.328 | 0.0500 | 2.5 |
| 26 | 3.09 | 17.8 | 0.350 | 0.0516 | 3.1 |
| 27 | 3.14 | 17.8 | 0.355 | 0.0457 | 5.8 |
| 28 | 3.18 | 17.8 | 0.481 | 0.0503 | 6.1 |
| 29 | 3.23 | 17.8 | 0.360 | 0.0475 | 3.5 |
| 30 | 3.28 | 17.8 | 0.459 | 0.0451 | 5.7 |
| 31 | 3.31 | 17.8 | 0.333 | 0.0464 | 2.8 |
| 32 | 3.35 | 17.7 | 0.291 | 0.0441 | 2.9 |
| 33 | 3.39 | 17.7 | 0.421 | 0.0495 | 4.3 |
| 34 | 3.42 | 17.7 | 0.360 | 0.0482 | 4.0 |
| 35 | 3.46 | 17.7 | 0.443 | 0.0516 | 4.9 |
| 36 | 3.49 | 17.7 | 0.469 | 0.0498 | 6.3 |
| 37 | 3.67 | 17.7 | 1.421 | 0.1017 | 23.3 |
| 38 | 3.73 | 17.6 | 1.445 | 0.1119 | 21.4 |
| 39 | 3.88 | 17.6 | 1.370 | 0.0994 | 21.4 |
| 40 | 3.99 | 17.6 | 1.266 | 0.1021 | 19.4 |
| 41 | 4.10 | 17.5 | 1.458 | 0.1165 | 22.0 |
| 42 | 4.21 | 17.5 | 1.284 | 0.1105 | 17.6 |
| 43 | 4.29 | 17.5 | 1.239 | 0.1153 | 14.8 |
| 44 | 4.37 | 17.5 | 1.656 | 0.1077 | 25.7 |
| 45 | 4.45 | 17.4 | 1.418 | 0.1064 | 21.1 |
| 46 | 4.51 | 17.4 | 1.845 | 0.1189 | 31.1 |
| 47 | 4.57 | 17.4 | 1.916 | 0.1209 | 31.3 |
| 48 | 4.63 | 17.4 | 1.931 | 0.1090 | 35.8 |
| 49 | 4.70 | 17.3 | 2.090 | 0.1273 | 38.6 |
| 50 | 4.76 | 17.3 | 1.877 | 0.1121 | 35.6 |
| 51 | 4.83 | 17.3 | 1.636 | 0.1134 | 25.9 |
| 52 | 4.90 | 17.3 | 1.473 | 0.1063 | 24.2 |
| 53 | 4.97 | 17.2 | 1.611 | 0.1172 | 29.1 |
| 54 | 5.07 | 17.2 | 1.546 | 0.1212 | 27.1 |
| 55 | 5.14 | 17.2 | 1.418 | 0.1271 | 24.1 |
| 56 | 5.19 | 17.2 | 1.502 | 0.1338 | 24.8 |
| 57 | 5.26 | 17.1 | 1.672 | 0.1181 | 32.5 |
| 58 | 5.38 | 17.1 | 0.897 | 0.1330 | 9.3 |
| 59 | 5.47 | 17.1 | 1.010 | 0.1608 | 8.6 |
| 60 | 5.55 | 17.0 | 1.243 | 0.1667 | 10.8 |
| 61 | 5.64 | 17.0 | 1.312 | 0.1779 | 11.5 |
| 62 | 5.73 | 17.0 | 1.727 | 0.1885 | 17.6 |
| 63 | 5.82 | 16.9 | 1.862 | 0.1778 | 20.2 |
| 64 | 5.95 | 16.9 | 1.720 | 0.2154 | 15.5 |
| 65 | 6.09 | 16.8 | 1.417 | 0.2199 | 12.5 |
| 66 | 6.22 | 16.8 | 1.425 | 0.2298 | 10.4 |
| 67 | 6.30 | 16.7 | 1.287 | 0.2234 | 8.7 |
| 68 | 6.41 | 16.7 | 0.970 | 0.2153 | 4.8 |
| 69 | 6.48 | 16.6 | 0.948 | 0.1838 | 7.9 |
| 70 | 6.69 | 16.5 | 1.615 | 0.1725 | 16.7 |
| 71 | 6.76 | 16.5 | 1.640 | 0.1767 | 17.3 |
| 72 | 6.83 | 16.5 | 1.181 | 0.1702 | 9.1 |
| 73 | 6.97 | 16.4 | 1.245 | 0.1812 | 9.2 |
| 74 | 7.06 | 16.4 | 1.244 | 0.1877 | 10.3 |
| 75 | 7.15 | 16.3 | 1.348 | 0.1856 | 11.3 |
| 76 | 7.24 | 16.3 | 1.351 | 0.1979 | 10.3 |
| 77 | 7.38 | 16.2 | 1.353 | 0.2135 | 8.3 |
| 78 | 7.59 | 16.1 | 1.363 | 0.2515 | 7.5 |
| 79 | 7.74 | 16.0 | 1.068 | 0.2700 | 5.6 |
| 80 | 7.81 | 16.0 | 1.393 | 0.2816 | 7.9 |
| 81 | 8.03 | 15.9 | 0.946 | 0.2948 | 3.7 |
| 82 | 8.16 | 15.8 | 1.249 | 0.2697 | 7.7 |
| 83 | 8.24 | 15.8 | 0.937 | 0.2493 | 4.4 |
| 84 | 8.33 | 15.7 | 0.595 | 0.2498 | 2.1 |
| 85 | 8.41 | 15.7 | 0.778 | 0.2460 | 3.1 |
| 86 | 8.47 | 15.6 | 0.531 | 0.2319 | 1.3 |
| 87 | 8.54 | 15.6 | 0.416 | 0.2279 | 0.9 |
| 88 | 8.62 | 15.6 | 0.495 | 0.2213 | 1.1 |
| 89 | 8.71 | 15.5 | 0.574 | 0.2149 | 1.7 |
| 90 | 8.78 | 15.5 | 0.683 | 0.2162 | 2.1 |
| 91 | 8.85 | 15.4 | 0.740 | 0.2117 | 2.9 |
| 92 | 8.94 | 15.4 | 1.067 | 0.2062 | 5.5 |
| 93 | 9.03 | 15.3 | 1.033 | 0.1992 | 5.3 |
| 94 | 9.13 | 15.3 | 0.905 | 0.2118 | 3.8 |
| 95 | 9.24 | 15.2 | 0.892 | 0.2270 | 3.5 |
| 96 | 9.32 | 15.2 | 0.928 | 0.2323 | 3.6 |
| 97 | 9.45 | 15.1 | 0.866 | 0.2279 | 3.8 |
| 98 | 9.52 | 15.0 | 1.053 | 0.2445 | 4.7 |
| 99 | 9.68 | 14.9 | 1.030 | 0.2645 | 3.7 |
| 100 | 9.80 | 14.9 | 1.142 | 0.2428 | 5.1 |
| 101 | 9.93 | 14.8 | 1.052 | 0.2319 | 4.4 |
| 102 | 10.05 | 14.7 | 0.925 | 0.2235 | 3.3 |
| 103 | 10.18 | 14.6 | 1.291 | 0.2273 | 6.8 |
| 104 | 10.29 | 14.6 | 1.004 | 0.2079 | 4.3 |
| 105 | 10.36 | 14.5 | 0.659 | 0.2129 | 2.2 |
| 106 | 10.49 | 14.5 | 0.617 | 0.2086 | 1.9 |
| 107 | 10.56 | 14.4 | 0.465 | 0.2118 | 1.0 |
| 108 | 10.63 | 14.4 | 0.502 | 0.2226 | 1.3 |
| 109 | 10.69 | 14.3 | 0.554 | 0.2122 | 1.5 |
| 110 | 10.75 | 14.3 | 0.518 | 0.2211 | 1.4 |
| 111 | 10.81 | 14.3 | 0.540 | 0.2208 | 1.7 |
| 112 | 10.87 | 14.2 | 0.404 | 0.2211 | 0.7 |
| 113 | 10.93 | 14.2 | 0.400 | 0.2293 | 0.7 |
| 114 | 11.00 | 14.1 | 0.332 | 0.2280 | 0.6 |
| 115 | 11.08 | 14.1 | 0.384 | 0.2143 | 0.9 |
| 116 | 11.12 | 14.1 | 0.442 | 0.2024 | 1.1 |
| 117 | 11.21 | 14.0 | 0.395 | 0.1924 | 0.8 |
| 118 | 11.30 | 13.9 | 0.325 | 0.1943 | 0.6 |
| 119 | 11.41 | 13.9 | 0.368 | 0.1929 | 0.7 |
| 120 | 11.49 | 13.8 | 0.307 | 0.1991 | 0.5 |
| 121 | 11.56 | 13.8 | 0.343 | 0.1906 | 0.6 |
| 122 | 11.63 | 13.7 | 0.318 | 0.2041 | 0.5 |
| 123 | 11.68 | 13.7 | 0.306 | 0.2019 | 0.5 |
| 124 | 11.76 | 13.6 | 0.266 | 0.1924 | 0.3 |
| 125 | 11.82 | 13.6 | 0.356 | 0.1871 | 0.7 |
| 126 | 11.87 | 13.6 | 0.283 | 0.1966 | 0.4 |
| 127 | 11.93 | 13.5 | 0.297 | 0.1968 | 0.4 |
| 128 | 12.00 | 13.5 | 0.274 | 0.1824 | 0.4 |
| 129 | 12.08 | 13.4 | 0.408 | 0.1707 | 0.8 |
| 130 | 12.19 | 13.4 | 0.342 | 0.1562 | 0.6 |
| 131 | 12.26 | 13.3 | 0.382 | 0.1606 | 0.8 |
| 132 | 12.33 | 13.3 | 0.374 | 0.1375 | 1.0 |
| 133 | 12.45 | 13.2 | 0.509 | 0.1837 | 1.1 |
| 134 | 12.57 | 13.1 | 0.588 | 0.2096 | 1.4 |
| 135 | 12.72 | 13.0 | 0.757 | 0.2216 | 2.5 |
| 136 | 12.84 | 12.9 | 0.578 | 0.2032 | 1.5 |
| 137 | 13.01 | 12.8 | 0.575 | 0.1842 | 1.6 |
| 138 | 13.13 | 12.7 | 0.624 | 0.1590 | 2.0 |
| 139 | 13.25 | 12.7 | 0.579 | 0.1543 | 2.4 |
| 140 | 13.45 | 12.5 | 0.619 | 0.1422 | 2.1 |
| 141 | 13.55 | 12.5 | 0.552 | 0.1408 | 1.7 |
| 142 | 13.70 | 12.4 | 1.129 | 0.1303 | 7.1 |
| 143 | 13.83 | 12.3 | 1.121 | 0.1261 | 6.7 |
| 144 | 13.90 | 12.2 | 1.092 | 0.1131 | 7.1 |
| 145 | 17.49 | 9.8 | 0.899 | 0.2752 | 2.2 |
| 146 | 17.61 | 9.8 | 0.739 | 0.2999 | 1.8 |
| 147 | 17.71 | 9.7 | 0.684 | 0.3010 | 1.3 |
| 148 | 17.76 | 9.7 | 0.548 | 0.3618 | 0.6 |
| 149 | 17.83 | 9.6 | 0.742 | 0.3673 | 1.0 |
| 150 | 17.93 | 9.5 | 0.734 | 0.2927 | 1.2 |
| 151 | 18.01 | 9.5 | 0.646 | 0.3930 | 0.8 |
| 152 | 18.08 | 9.5 | 0.727 | 0.4056 | 0.9 |
| 153 | 18.25 | 9.3 | 0.915 | 0.3698 | 1.9 |
| 154 | 18.33 | 9.3 | 1.037 | 0.3127 | 2.2 |
| 155 | 18.40 | 9.2 | 0.983 | 0.2872 | 2.3 |
| 156 | 18.50 | 9.2 | 1.037 | 0.2320 | 3.4 |
| 157 | 18.56 | 9.1 | 0.982 | 0.2265 | 2.8 |
| 158 | 18.62 | 9.1 | 0.732 | 0.2099 | 2.1 |
| 159 | 18.69 | 9.1 | 0.768 | 0.2225 | 1.7 |
| 160 | 18.73 | 9.0 | 0.556 | 0.2341 | 0.9 |
| 161 | 18.78 | 9.0 | 0.674 | 0.2701 | 1.1 |
| 162 | 18.83 | 9.0 | 0.573 | 0.2634 | 1.0 |
| 163 | 18.87 | 8.9 | 0.555 | 0.3199 | 0.8 |
| 164 | 18.91 | 8.9 | 0.503 | 0.3259 | 0.6 |
| 165 | 18.95 | 8.9 | 0.391 | 0.3181 | 0.3 |
| 166 | 18.97 | 8.9 | 0.504 | 0.3505 | 0.4 |
| 167 | 19.01 | 8.9 | 0.425 | 0.3929 | 0.3 |
| 168 | 19.06 | 8.8 | 0.373 | 0.4143 | 0.3 |
| 169 | 19.09 | 8.8 | 0.528 | 0.2991 | 0.8 |
| 170 | 19.13 | 8.8 | 0.451 | 0.2870 | 0.4 |
| 171 | 19.19 | 8.7 | 0.409 | 0.2711 | 0.4 |
| 172 | 19.25 | 8.7 | 0.408 | 0.2723 | 0.4 |
| 173 | 19.29 | 8.7 | 0.394 | 0.2740 | 0.3 |
| 174 | 19.32 | 8.7 | 0.382 | 0.2566 | 0.4 |
| 175 | 19.36 | 8.6 | 0.265 | 0.2978 | 0.2 |
| 176 | 19.39 | 8.6 | 0.425 | 0.2324 | 0.5 |
| 177 | 19.45 | 8.6 | 0.537 | 0.2484 | 0.6 |
| 178 | 19.48 | 8.6 | 0.401 | 0.2730 | 0.4 |
| 179 | 19.56 | 8.5 | 0.580 | 0.2268 | 0.9 |
| 180 | 19.61 | 8.5 | 0.617 | 0.2324 | 0.9 |

The heat capacity comes to 2.63 MJ/(m³ K), and the last column to 1.51 W/(m K). The mean mode moves at 0.85 km/s and has a width of 0.16 THz, against a mean spacing between branches of 19.76/180 = 0.11 THz. Weighted by the particle conductivity, the median speed is 1.85 km/s, the median lifetime 1.5 ps and the median mean free path 3.0 nm.

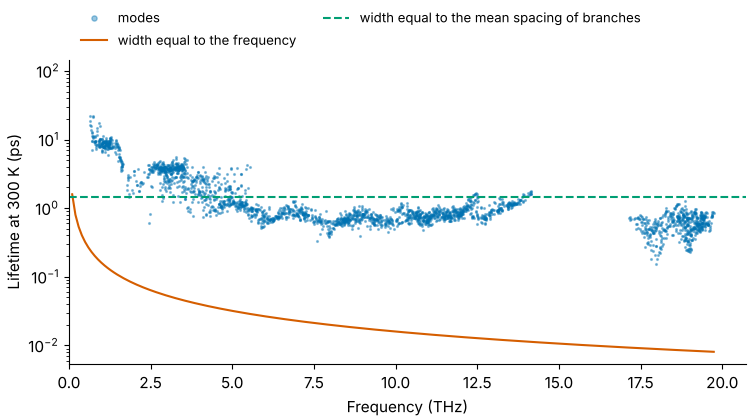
The lifetimes at 300 K of 2,500 modes of ordering F1-240, picked at random from the mesh's distinct wave vectors. Modes below the dashed line overlap their neighbours, as do some above it where branches crowd. Below the solid line a mode would hardly oscillate, and none of those drawn lies there.

#### The conductivity

Conductivities are in W/(m K). x, y and z are the Cartesian axes in which the conventional cell's unit vectors are a = (0.000, 1.000, 0.000), b = (1.000, 0.000, 0.000), c = (0.000, 0.000, −1.000).

| T (K) | xx | yy | zz | yz | xz | xy | Mean as particles | Mean between branches | Mean in total | Width ÷ frequency, capped at 100%, mean by heat capacity |
| --- | --- | --- | --- | --- | --- | --- | --- | --- | --- | --- |
| 50 | 6.200 | 6.319 | 2.961 | 0.000 | 0.000 | 0.000 | 5.073 | 0.087 | 5.160 | 0.2% |
| 100 | 4.595 | 4.731 | 2.631 | 0.000 | 0.000 | 0.000 | 3.592 | 0.394 | 3.986 | 0.6% |
| 150 | 3.749 | 3.883 | 2.332 | 0.000 | 0.000 | 0.000 | 2.702 | 0.619 | 3.321 | 1.0% |
| 200 | 3.224 | 3.353 | 2.107 | 0.000 | 0.000 | 0.000 | 2.146 | 0.749 | 2.895 | 1.4% |
| 300 | 2.597 | 2.712 | 1.816 | 0.000 | 0.000 | 0.000 | 1.510 | 0.865 | 2.375 | 2.1% |
| 400 | 2.227 | 2.326 | 1.635 | 0.000 | 0.000 | 0.000 | 1.161 | 0.902 | 2.063 | 2.7% |
| 500 | 1.980 | 2.065 | 1.511 | 0.000 | 0.000 | 0.000 | 0.941 | 0.911 | 1.852 | 3.4% |
| 600 | 1.802 | 1.876 | 1.419 | 0.000 | 0.000 | 0.000 | 0.791 | 0.908 | 1.699 | 4.1% |
| 750 | 1.612 | 1.672 | 1.317 | 0.000 | 0.000 | 0.000 | 0.637 | 0.897 | 1.534 | 5.1% |
| 900 | 1.477 | 1.527 | 1.241 | 0.000 | 0.000 | 0.000 | 0.533 | 0.882 | 1.415 | 6.1% |

At 300 K the principal values are 1.82, 2.60 and 2.71, and the terms between branches give 36% of the mean. From 300 to 600 K the mean goes as T to the power −0.48, where particles with a classical heat capacity would give −1. The value at 50 K hangs on few modes, and is the least sure.

With the heat capacity C, the mean conductivity gives the diffusivity κ/C, which sets how fast a change of temperature spreads, and the effusivity √(κC), which sets how much heat a surface takes up.

| T (K) | κ (W/(m K)) | C (MJ/(m³ K)) | Diffusivity (mm²/s) | Effusivity (W √s/(m² K)) |
| --- | --- | --- | --- | --- |
| 100 | 3.99 | 1.24 | 3.22 | 2220 |
| 300 | 2.37 | 2.63 | 0.904 | 2500 |
| 600 | 1.70 | 3.07 | 0.553 | 2290 |

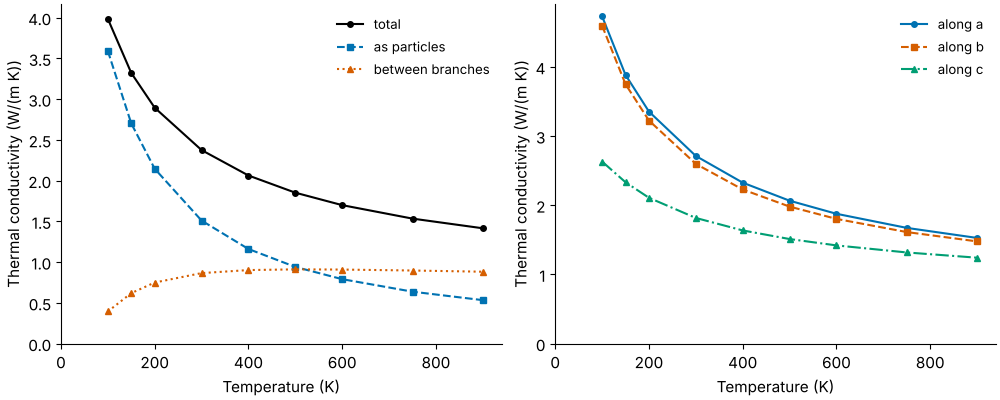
The lattice's thermal conductivity of ordering F1-240, from the first run (on a mesh, with Lorentzian lines), as the mean over directions with its two parts (left), and in total along the conventional cell's axes (right).

#### Which phonons carry it

| Frequency (THz) | Particle conductivity at 300 K (mW/(m K)) |
| --- | --- |
| 0.00 to 0.99 | 111.1 |
| 0.99 to 1.98 | 124.6 |
| 1.98 to 2.96 | 230.7 |
| 2.96 to 3.95 | 123.8 |
| 3.95 to 4.94 | 367.0 |
| 4.94 to 5.93 | 187.2 |
| 5.93 to 6.91 | 106.9 |
| 6.91 to 7.90 | 69.4 |
| 7.90 to 8.89 | 31.5 |
| 8.89 to 9.88 | 41.1 |
| 9.88 to 10.86 | 28.3 |
| 10.86 to 11.85 | 8.7 |
| 11.85 to 12.84 | 9.7 |
| 12.84 to 13.83 | 25.4 |
| 13.83 to 14.81 | 6.5 |
| 14.81 to 15.80 | 0.0 |
| 15.80 to 16.79 | 0.0 |
| 16.79 to 17.78 | 5.9 |
| 17.78 to 18.77 | 20.5 |
| 18.77 to 19.75 | 11.6 |

| Mean free path up to (nm) | Share of the particle conductivity |
| --- | --- |
| 0.24 | 0.3% |
| 0.48 | 2.1% |
| 0.96 | 9.5% |
| 1.9 | 28.2% |
| 3.9 | 63.7% |
| 7.7 | 88.5% |
| 15 | 94.7% |
| 31 | 97.4% |

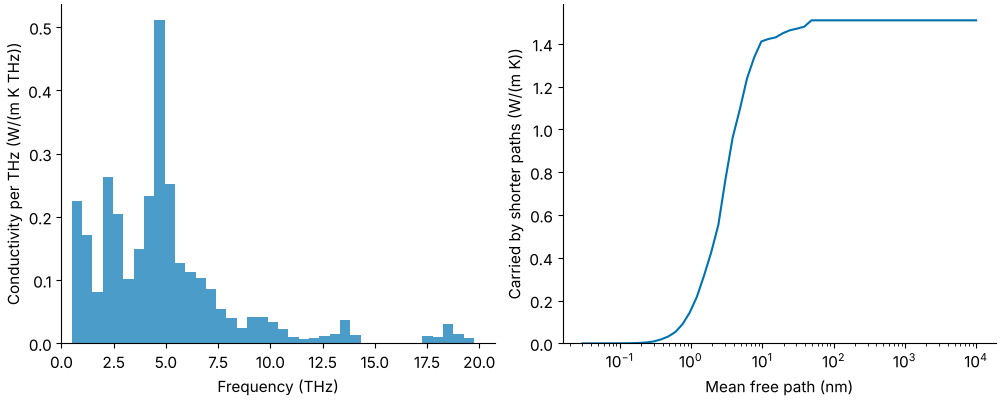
Which phonons of ordering F1-240 carry the particle part of the conductivity at 300 K, by frequency (left) and accumulated over mean free path (right). Half of it comes from under 4.6 THz, and half from paths shorter than 3.0 nm.

Walls a distance L apart add a rate of about v/L to each mode. This is the mean conductivity with them, taking the terms between branches as unchanged, beside that of an isotopically pure crystal.

| T (K) | Large crystal | L = 10 nm | L = 30 nm | L = 100 nm | L = 1,000 nm | No isotopes |
| --- | --- | --- | --- | --- | --- | --- |
| 100 | 3.99 | 1.95 | 2.77 | 3.43 | 3.91 | 4.12 |
| 300 | 2.37 | 1.98 | 2.19 | 2.31 | 2.37 | 2.40 |
| 600 | 1.70 | 1.58 | 1.65 | 1.68 | 1.70 | 1.71 |

#### Convergence

At 300 K, as means over directions in W/(m K):

| Run | Wave vectors | Range of the constants (Å) | As particles | Between branches | Total |
| --- | --- | --- | --- | --- | --- |
| Main | 75 | 5.05 | 1.510 | 0.865 | 2.375 |
| Coarser mesh | 32 | 5.05 | 0.906 | 1.121 | 2.027 |
| Coarser mesh and shorter range | 32 | 4.24 | 0.777 | 1.105 | 1.882 |

The runs' differences give an error bar on the mean at 300 K. Where the finer mesh gives more, what a mesh misses is taken to go as its spacing.

| Source | Arithmetic | Change (W/(m K)) |
| --- | --- | --- |
| Mesh, carried on to an endless one | (2.375 − 2.027)/(∛(75/32) − 1) | 1.060 |
| Range of the constants | 1.882 − 2.027 | −0.145 |

The root of the sum of their squares is 1.070 W/(m K).

A finite mesh misses the longest sound waves, and relaxation times treat collisions that keep the crystal momentum as if they resisted the flow. Both tend to make the value too low, and leaving out four-phonon scattering and defects makes it too high.

### Ordering F1-34

The structure (60 atoms in the primitive cell) is at rest in the potential, and its harmonic constants come from a supercell of 3420 atoms.

#### How anharmonic it is

Six supercells were drawn at each temperature from the harmonic phonons' own distribution of displacements, with zero-point motion and without modes under 0.3 THz. The measure is the rms of the force that the harmonic constants miss, over the rms of the whole force. The test's supercell is smaller than the phonons', and has harmonic constants of its own. Perturbation theory is taken here to be rough where that passes 0.4.

| T (K) | All atoms | Mo | Sr | Ba | Pb | O |
| --- | --- | --- | --- | --- | --- | --- |
| 100 | 0.151 | 0.188 | 0.197 | 0.143 | 0.264 | 0.121 |
| 300 | 0.226 | 0.242 | 0.272 | 0.207 | 0.518 | 0.189 |
| 600 | 0.344 | 0.306 | 0.382 | 0.279 | 0.756 | 0.285 |

#### Third-order force constants

Each atom of the primitive cell was moved by ±0.03 Å along each axis, together with each atom within 5.07 Å of it, in a supercell of 240 atoms. That took 110,160 supercells. From the force F on a third atom, Φ = −[F(+,+) − F(+,−) − F(−,+) + F(−,−)]/(4h²), where h is the step. The constants were kept for the 74,580 ordered sets of three atoms, the first in the primitive cell, that all lie within that range of one another. They should not depend on the order of the three, and averaging over the orders changed them by 0.69%. They should also sum to zero over any one atom, since moving the whole crystal costs nothing. The cut-off breaks that rule slightly, and restoring it changed them by 3.76%.

#### Widths

A mode decays into two others, or merges with one, at a rate given by the golden rule, and its width is that rate over 2π. The sum runs over a mesh of 75 wave vectors, of which 18 are distinct, with tetrahedra for the conservation of energy. Natural isotopes add a width that doesn't depend on temperature. Widths here are full widths in THz, and a lifetime is τ = 1/(2π × width). These are the optical modes at Γ. The rule fails for a mode that is wider than its frequency, and overstates the isotopes' width in a flat branch. No separate long-range electric term is added to the phonons, so the splitting of longitudinal from transverse optical modes is missing at Γ and rough near it.

| Mode | THz | Width at 100 K | 300 K | 600 K | From isotopes | Lifetime at 300 K (ps) |
| --- | --- | --- | --- | --- | --- | --- |
| 4 | 0.80 | 0.0083 | 0.0302 | 0.0632 | 0.0000 | 5.26 |
| 5 | 0.82 | 0.0053 | 0.0221 | 0.0474 | 0.0000 | 7.18 |
| 6 | 0.86 | 0.0052 | 0.0226 | 0.0488 | 0.0000 | 7.05 |
| 7 | 1.02 | 0.0053 | 0.0215 | 0.0451 | 0.0001 | 7.36 |
| 8 | 1.10 | 0.0090 | 0.0335 | 0.0695 | 0.0001 | 4.75 |
| 9 | 1.11 | 0.0042 | 0.0180 | 0.0382 | 0.0001 | 8.82 |
| 10 | 1.23 | 0.0063 | 0.0249 | 0.0521 | 0.0000 | 6.38 |
| 11 | 1.25 | 0.0060 | 0.0245 | 0.0514 | 0.0001 | 6.48 |
| 12 | 1.36 | 0.0053 | 0.0210 | 0.0443 | 0.0000 | 7.55 |
| 13 | 1.52 | 0.0044 | 0.0183 | 0.0387 | 0.0001 | 8.62 |
| 14 | 1.55 | 0.0062 | 0.0238 | 0.0496 | 0.0001 | 6.67 |
| 15 | 1.78 | 0.0155 | 0.0516 | 0.1049 | 0.0000 | 3.08 |
| 16 | 2.53 | 0.0505 | 0.1848 | 0.3808 | 0.0000 | 0.861 |
| 17 | 2.58 | 0.0123 | 0.0451 | 0.0928 | 0.0002 | 3.52 |
| 18 | 2.59 | 0.0134 | 0.0469 | 0.0960 | 0.0001 | 3.38 |
| 19 | 2.72 | 0.0129 | 0.0468 | 0.0961 | 0.0003 | 3.38 |
| 20 | 2.73 | 0.0101 | 0.0400 | 0.0829 | 0.0003 | 3.94 |
| 21 | 2.77 | 0.0302 | 0.1330 | 0.2811 | 0.0001 | 1.20 |
| 22 | 2.88 | 0.0090 | 0.0363 | 0.0752 | 0.0007 | 4.31 |
| 23 | 2.92 | 0.0112 | 0.0447 | 0.0926 | 0.0009 | 3.49 |
| 24 | 2.98 | 0.0107 | 0.0442 | 0.0917 | 0.0012 | 3.51 |
| 25 | 3.00 | 0.0109 | 0.0440 | 0.0912 | 0.0008 | 3.55 |
| 26 | 3.06 | 0.0132 | 0.0540 | 0.1123 | 0.0010 | 2.89 |
| 27 | 3.07 | 0.0097 | 0.0409 | 0.0854 | 0.0007 | 3.83 |
| 28 | 3.08 | 0.0118 | 0.0472 | 0.0980 | 0.0006 | 3.33 |
| 29 | 3.08 | 0.0101 | 0.0417 | 0.0869 | 0.0006 | 3.76 |
| 30 | 3.22 | 0.0091 | 0.0356 | 0.0737 | 0.0007 | 4.39 |
| 31 | 3.27 | 0.0092 | 0.0348 | 0.0718 | 0.0009 | 4.46 |
| 32 | 3.36 | 0.0095 | 0.0367 | 0.0760 | 0.0008 | 4.25 |
| 33 | 3.40 | 0.0092 | 0.0369 | 0.0766 | 0.0007 | 4.23 |
| 34 | 3.47 | 0.0131 | 0.0481 | 0.0987 | 0.0010 | 3.24 |
| 35 | 3.58 | 0.0394 | 0.1550 | 0.3226 | 0.0001 | 1.03 |
| 36 | 3.62 | 0.0147 | 0.0560 | 0.1156 | 0.0002 | 2.83 |
| 37 | 3.63 | 0.0161 | 0.0611 | 0.1262 | 0.0002 | 2.60 |
| 38 | 3.66 | 0.0155 | 0.0580 | 0.1194 | 0.0002 | 2.73 |
| 39 | 3.70 | 0.0139 | 0.0507 | 0.1040 | 0.0003 | 3.13 |
| 40 | 3.80 | 0.0164 | 0.0566 | 0.1157 | 0.0004 | 2.79 |
| 41 | 3.83 | 0.0410 | 0.1393 | 0.2840 | 0.0002 | 1.14 |
| 42 | 3.83 | 0.0398 | 0.1363 | 0.2781 | 0.0002 | 1.17 |
| 43 | 3.85 | 0.0170 | 0.0617 | 0.1270 | 0.0008 | 2.55 |
| 44 | 3.86 | 0.0154 | 0.0574 | 0.1183 | 0.0003 | 2.76 |
| 45 | 3.96 | 0.0130 | 0.0467 | 0.0959 | 0.0004 | 3.38 |
| 46 | 3.97 | 0.0190 | 0.0661 | 0.1354 | 0.0005 | 2.39 |
| 47 | 3.99 | 0.0167 | 0.0579 | 0.1183 | 0.0006 | 2.72 |
| 48 | 4.05 | 0.0183 | 0.0625 | 0.1275 | 0.0007 | 2.52 |
| 49 | 4.09 | 0.0173 | 0.0614 | 0.1261 | 0.0007 | 2.56 |
| 50 | 4.18 | 0.0177 | 0.0637 | 0.1308 | 0.0008 | 2.47 |
| 51 | 4.19 | 0.0388 | 0.1368 | 0.2804 | 0.0003 | 1.16 |
| 52 | 4.19 | 0.0169 | 0.0590 | 0.1208 | 0.0011 | 2.65 |
| 53 | 4.20 | 0.0182 | 0.0623 | 0.1272 | 0.0010 | 2.51 |
| 54 | 4.44 | 0.0412 | 0.1479 | 0.3047 | 0.0002 | 1.07 |
| 55 | 4.74 | 0.0566 | 0.1954 | 0.3995 | 0.0003 | 0.813 |
| 56 | 4.78 | 0.0427 | 0.1494 | 0.3062 | 0.0004 | 1.06 |
| 57 | 4.84 | 0.0458 | 0.1672 | 0.3449 | 0.0003 | 0.950 |
| 58 | 4.86 | 0.0101 | 0.0389 | 0.0823 | 0.0032 | 3.78 |
| 59 | 4.97 | 0.0096 | 0.0368 | 0.0778 | 0.0033 | 3.97 |
| 60 | 5.12 | 0.0105 | 0.0385 | 0.0814 | 0.0049 | 3.67 |
| 61 | 5.29 | 0.0084 | 0.0329 | 0.0707 | 0.0031 | 4.43 |
| 62 | 5.48 | 0.0610 | 0.2036 | 0.4154 | 0.0009 | 0.778 |
| 63 | 5.53 | 0.0080 | 0.0298 | 0.0633 | 0.0041 | 4.69 |
| 64 | 5.96 | 0.1174 | 0.3553 | 0.7153 | 0.0025 | 0.445 |
| 65 | 6.06 | 0.0847 | 0.2444 | 0.4899 | 0.0014 | 0.647 |
| 66 | 6.61 | 0.0606 | 0.1815 | 0.3674 | 0.0036 | 0.860 |
| 67 | 6.67 | 0.0547 | 0.1630 | 0.3303 | 0.0034 | 0.956 |
| 68 | 6.69 | 0.0657 | 0.2104 | 0.4316 | 0.0052 | 0.738 |
| 69 | 6.70 | 0.0516 | 0.1680 | 0.3460 | 0.0049 | 0.920 |
| 70 | 6.87 | 0.0423 | 0.1423 | 0.2942 | 0.0045 | 1.08 |
| 71 | 6.90 | 0.0455 | 0.1515 | 0.3124 | 0.0037 | 1.03 |
| 72 | 7.07 | 0.0502 | 0.1651 | 0.3409 | 0.0067 | 0.926 |
| 73 | 7.20 | 0.0624 | 0.2056 | 0.4225 | 0.0051 | 0.756 |
| 74 | 7.23 | 0.0614 | 0.2010 | 0.4125 | 0.0043 | 0.775 |
| 75 | 7.30 | 0.0533 | 0.1701 | 0.3482 | 0.0024 | 0.923 |
| 76 | 7.45 | 0.0646 | 0.2042 | 0.4184 | 0.0014 | 0.774 |
| 77 | 7.55 | 0.1012 | 0.3302 | 0.6782 | 0.0038 | 0.477 |
| 78 | 7.55 | 0.0615 | 0.1976 | 0.4061 | 0.0014 | 0.800 |
| 79 | 7.97 | 0.1002 | 0.3310 | 0.6820 | 0.0034 | 0.476 |
| 80 | 7.98 | 0.0658 | 0.2170 | 0.4498 | 0.0060 | 0.714 |
| 81 | 8.03 | 0.0858 | 0.2869 | 0.5929 | 0.0029 | 0.549 |
| 82 | 8.11 | 0.0837 | 0.2889 | 0.6051 | 0.0068 | 0.538 |
| 83 | 8.24 | 0.0676 | 0.2324 | 0.4878 | 0.0090 | 0.659 |
| 84 | 8.41 | 0.0619 | 0.2015 | 0.4170 | 0.0009 | 0.786 |
| 85 | 8.49 | 0.0607 | 0.2008 | 0.4180 | 0.0020 | 0.785 |
| 86 | 8.57 | 0.0549 | 0.1820 | 0.3789 | 0.0020 | 0.865 |
| 87 | 8.63 | 0.0680 | 0.2213 | 0.4591 | 0.0011 | 0.716 |
| 88 | 8.69 | 0.0642 | 0.2123 | 0.4424 | 0.0017 | 0.744 |
| 89 | 8.74 | 0.0515 | 0.1706 | 0.3568 | 0.0009 | 0.928 |
| 90 | 8.82 | 0.0717 | 0.2268 | 0.4685 | 0.0016 | 0.697 |
| 91 | 8.86 | 0.0615 | 0.2007 | 0.4179 | 0.0016 | 0.787 |
| 92 | 8.90 | 0.1117 | 0.3732 | 0.7734 | 0.0010 | 0.425 |
| 93 | 8.97 | 0.0779 | 0.2411 | 0.4948 | 0.0010 | 0.657 |
| 94 | 9.00 | 0.0684 | 0.2253 | 0.4708 | 0.0015 | 0.702 |
| 95 | 9.13 | 0.0491 | 0.1680 | 0.3540 | 0.0010 | 0.942 |
| 96 | 9.17 | 0.0785 | 0.2378 | 0.4876 | 0.0008 | 0.667 |
| 97 | 9.26 | 0.0560 | 0.1823 | 0.3819 | 0.0008 | 0.869 |
| 98 | 9.43 | 0.0622 | 0.1957 | 0.4045 | 0.0007 | 0.810 |
| 99 | 9.74 | 0.0769 | 0.2380 | 0.4877 | 0.0014 | 0.665 |
| 100 | 9.79 | 0.0662 | 0.2036 | 0.4175 | 0.0010 | 0.778 |
| 101 | 10.12 | 0.0604 | 0.1652 | 0.3299 | 0.0006 | 0.960 |
| 102 | 10.18 | 0.0820 | 0.2451 | 0.4981 | 0.0005 | 0.648 |
| 103 | 10.19 | 0.0510 | 0.1452 | 0.2919 | 0.0006 | 1.09 |
| 104 | 10.22 | 0.0552 | 0.1539 | 0.3080 | 0.0004 | 1.03 |
| 105 | 10.35 | 0.0634 | 0.1892 | 0.3816 | 0.0007 | 0.838 |
| 106 | 10.39 | 0.0685 | 0.1915 | 0.3829 | 0.0010 | 0.827 |
| 107 | 10.60 | 0.0586 | 0.1670 | 0.3349 | 0.0019 | 0.942 |
| 108 | 10.75 | 0.0659 | 0.1801 | 0.3598 | 0.0025 | 0.872 |
| 109 | 10.82 | 0.0558 | 0.1538 | 0.3083 | 0.0011 | 1.03 |
| 110 | 10.87 | 0.0776 | 0.2142 | 0.4320 | 0.0021 | 0.736 |
| 111 | 10.97 | 0.0801 | 0.2256 | 0.4562 | 0.0016 | 0.700 |
| 112 | 11.01 | 0.0907 | 0.2432 | 0.4873 | 0.0018 | 0.650 |
| 113 | 11.16 | 0.0613 | 0.1665 | 0.3346 | 0.0021 | 0.944 |
| 114 | 11.17 | 0.0661 | 0.1891 | 0.3871 | 0.0029 | 0.829 |
| 115 | 11.20 | 0.0804 | 0.2194 | 0.4427 | 0.0031 | 0.715 |
| 116 | 11.22 | 0.0868 | 0.2262 | 0.4514 | 0.0039 | 0.692 |
| 117 | 11.34 | 0.0831 | 0.2207 | 0.4422 | 0.0026 | 0.713 |
| 118 | 11.38 | 0.0674 | 0.1842 | 0.3737 | 0.0021 | 0.854 |
| 119 | 11.42 | 0.0806 | 0.2231 | 0.4518 | 0.0022 | 0.706 |
| 120 | 11.52 | 0.0663 | 0.1781 | 0.3550 | 0.0024 | 0.882 |
| 121 | 11.64 | 0.0791 | 0.2130 | 0.4285 | 0.0030 | 0.737 |
| 122 | 11.66 | 0.0756 | 0.2025 | 0.4058 | 0.0032 | 0.774 |
| 123 | 11.69 | 0.0910 | 0.2543 | 0.5093 | 0.0040 | 0.616 |
| 124 | 11.74 | 0.0859 | 0.2408 | 0.4838 | 0.0045 | 0.649 |
| 125 | 11.76 | 0.0625 | 0.1637 | 0.3251 | 0.0025 | 0.958 |
| 126 | 11.80 | 0.0753 | 0.2025 | 0.4068 | 0.0034 | 0.773 |
| 127 | 11.83 | 0.0745 | 0.2043 | 0.4121 | 0.0046 | 0.762 |
| 128 | 11.93 | 0.0629 | 0.1700 | 0.3404 | 0.0078 | 0.895 |
| 129 | 12.00 | 0.0630 | 0.1632 | 0.3236 | 0.0054 | 0.944 |
| 130 | 12.29 | 0.0680 | 0.1781 | 0.3542 | 0.0014 | 0.886 |
| 131 | 12.29 | 0.0758 | 0.2187 | 0.4447 | 0.0010 | 0.724 |
| 132 | 12.31 | 0.0721 | 0.2098 | 0.4271 | 0.0018 | 0.752 |
| 133 | 12.39 | 0.0755 | 0.2009 | 0.3995 | 0.0013 | 0.787 |
| 134 | 12.43 | 0.0450 | 0.1195 | 0.2393 | 0.0023 | 1.31 |
| 135 | 12.51 | 0.0416 | 0.1051 | 0.2088 | 0.0011 | 1.50 |
| 136 | 12.70 | 0.0765 | 0.1990 | 0.3939 | 0.0013 | 0.795 |
| 137 | 12.91 | 0.0642 | 0.1640 | 0.3243 | 0.0019 | 0.960 |
| 138 | 13.23 | 0.0464 | 0.1208 | 0.2411 | 0.0010 | 1.31 |
| 139 | 13.29 | 0.0623 | 0.1631 | 0.3248 | 0.0015 | 0.967 |
| 140 | 13.39 | 0.0605 | 0.1556 | 0.3081 | 0.0029 | 1.00 |
| 141 | 13.80 | 0.0511 | 0.1304 | 0.2601 | 0.0015 | 1.21 |
| 142 | 13.87 | 0.0490 | 0.1285 | 0.2568 | 0.0019 | 1.22 |
| 143 | 14.19 | 0.0284 | 0.0817 | 0.1667 | 0.0008 | 1.93 |
| 144 | 14.28 | 0.0313 | 0.0892 | 0.1808 | 0.0000 | 1.78 |
| 145 | 17.17 | 0.1358 | 0.4169 | 0.8486 | 0.0000 | 0.382 |
| 146 | 17.40 | 0.1204 | 0.2897 | 0.5669 | 0.0010 | 0.548 |
| 147 | 17.54 | 0.1537 | 0.3807 | 0.7468 | 0.0171 | 0.400 |
| 148 | 17.54 | 0.1318 | 0.3475 | 0.6890 | 0.0041 | 0.453 |
| 149 | 17.55 | 0.1790 | 0.4710 | 0.9322 | 0.0170 | 0.326 |
| 150 | 17.61 | 0.0903 | 0.2261 | 0.4446 | 0.0043 | 0.691 |
| 151 | 17.64 | 0.1166 | 0.3444 | 0.6934 | 0.0040 | 0.457 |
| 152 | 17.77 | 0.1039 | 0.1963 | 0.3656 | 0.0117 | 0.765 |
| 153 | 17.82 | 0.1469 | 0.3883 | 0.7689 | 0.0055 | 0.404 |
| 154 | 17.88 | 0.1105 | 0.2275 | 0.4317 | 0.0129 | 0.662 |
| 155 | 17.93 | 0.1043 | 0.2237 | 0.4274 | 0.0146 | 0.668 |
| 156 | 17.94 | 0.1173 | 0.3161 | 0.6274 | 0.0115 | 0.486 |
| 157 | 17.95 | 0.1188 | 0.2891 | 0.5647 | 0.0111 | 0.530 |
| 158 | 17.95 | 0.1036 | 0.2224 | 0.4247 | 0.0061 | 0.697 |
| 159 | 18.19 | 0.0978 | 0.2386 | 0.4658 | 0.0154 | 0.627 |
| 160 | 18.28 | 0.0861 | 0.1890 | 0.3620 | 0.0103 | 0.799 |
| 161 | 18.38 | 0.1278 | 0.2303 | 0.4233 | 0.0196 | 0.637 |
| 162 | 18.44 | 0.1512 | 0.3025 | 0.5679 | 0.0243 | 0.487 |
| 163 | 18.49 | 0.2754 | 0.5445 | 1.0187 | 0.0259 | 0.279 |
| 164 | 18.61 | 0.1732 | 0.3972 | 0.7620 | 0.0121 | 0.389 |
| 165 | 18.73 | 0.2080 | 0.4738 | 0.9076 | 0.0086 | 0.330 |
| 166 | 18.80 | 0.1821 | 0.3993 | 0.7599 | 0.0198 | 0.380 |
| 167 | 18.91 | 0.3191 | 0.7194 | 1.3750 | 0.0161 | 0.216 |
| 168 | 19.06 | 0.2175 | 0.4167 | 0.7740 | 0.0163 | 0.368 |
| 169 | 19.11 | 0.1366 | 0.2668 | 0.4972 | 0.0379 | 0.522 |
| 170 | 19.19 | 0.1803 | 0.3385 | 0.6257 | 0.0129 | 0.453 |
| 171 | 19.22 | 0.1133 | 0.2143 | 0.3966 | 0.0164 | 0.690 |
| 172 | 19.26 | 0.1210 | 0.2147 | 0.3923 | 0.0174 | 0.686 |
| 173 | 19.29 | 0.1670 | 0.3135 | 0.5791 | 0.0138 | 0.486 |
| 174 | 19.34 | 0.1734 | 0.3120 | 0.5713 | 0.0229 | 0.475 |
| 175 | 19.38 | 0.1272 | 0.2224 | 0.4051 | 0.0236 | 0.647 |
| 176 | 19.57 | 0.1314 | 0.2179 | 0.3917 | 0.0588 | 0.575 |
| 177 | 20.02 | 0.1883 | 0.2991 | 0.5315 | 0.1495 | 0.355 |
| 178 | 20.03 | 0.0804 | 0.1344 | 0.2418 | 0.0993 | 0.681 |
| 179 | 20.04 | 0.1008 | 0.1686 | 0.3034 | 0.0976 | 0.598 |
| 180 | 20.07 | 0.0533 | 0.0942 | 0.1716 | 0.0147 | 1.46 |

Over the whole mesh at 300 K, with the branches numbered by frequency and the means weighted by heat capacity:

| Branch | Mean THz | Heat capacity (kJ/(m³ K)) | Mean speed (km/s) | Mean width (THz) | Particle conductivity (mW/(m K)) |
| --- | --- | --- | --- | --- | --- |
| 1 | 0.87 | 17.9 | 0.467 | 0.0172 | 32.5 |
| 2 | 0.93 | 17.9 | 0.519 | 0.0170 | 63.3 |
| 3 | 0.98 | 17.9 | 0.413 | 0.0180 | 11.8 |
| 4 | 1.04 | 18.1 | 0.384 | 0.0196 | 9.5 |
| 5 | 1.08 | 18.1 | 0.366 | 0.0202 | 9.3 |
| 6 | 1.14 | 18.1 | 0.402 | 0.0200 | 9.4 |
| 7 | 1.21 | 18.1 | 0.390 | 0.0181 | 11.4 |
| 8 | 1.28 | 18.1 | 0.306 | 0.0206 | 7.0 |
| 9 | 1.36 | 18.1 | 0.362 | 0.0213 | 7.6 |
| 10 | 1.43 | 18.1 | 0.363 | 0.0207 | 9.8 |
| 11 | 1.50 | 18.1 | 0.240 | 0.0209 | 3.8 |
| 12 | 1.57 | 18.1 | 0.277 | 0.0239 | 7.8 |
| 13 | 1.99 | 18.0 | 1.621 | 0.0538 | 52.0 |
| 14 | 2.08 | 18.0 | 1.859 | 0.0691 | 51.8 |
| 15 | 2.38 | 18.0 | 1.683 | 0.0622 | 50.8 |
| 16 | 2.52 | 17.9 | 1.317 | 0.0557 | 38.0 |
| 17 | 2.66 | 17.9 | 1.206 | 0.0596 | 37.2 |
| 18 | 2.76 | 17.9 | 0.431 | 0.0481 | 7.1 |
| 19 | 2.80 | 17.9 | 0.396 | 0.0456 | 4.7 |
| 20 | 2.86 | 17.9 | 0.301 | 0.0457 | 2.7 |
| 21 | 2.91 | 17.8 | 0.317 | 0.0476 | 2.9 |
| 22 | 2.95 | 17.8 | 0.329 | 0.0489 | 3.8 |
| 23 | 2.98 | 17.8 | 0.265 | 0.0472 | 2.7 |
| 24 | 3.02 | 17.8 | 0.270 | 0.0500 | 2.3 |
| 25 | 3.05 | 17.8 | 0.246 | 0.0495 | 1.5 |
| 26 | 3.10 | 17.8 | 0.315 | 0.0498 | 2.8 |
| 27 | 3.14 | 17.8 | 0.286 | 0.0450 | 2.1 |
| 28 | 3.18 | 17.8 | 0.447 | 0.0476 | 9.1 |
| 29 | 3.22 | 17.8 | 0.404 | 0.0483 | 5.3 |
| 30 | 3.27 | 17.8 | 0.400 | 0.0462 | 4.3 |
| 31 | 3.31 | 17.8 | 0.527 | 0.0484 | 8.0 |
| 32 | 3.35 | 17.7 | 0.242 | 0.0402 | 2.1 |
| 33 | 3.39 | 17.7 | 0.348 | 0.0435 | 4.2 |
| 34 | 3.43 | 17.7 | 0.388 | 0.0432 | 5.3 |
| 35 | 3.47 | 17.7 | 0.431 | 0.0457 | 4.6 |
| 36 | 3.52 | 17.7 | 0.360 | 0.0428 | 4.0 |
| 37 | 3.70 | 17.7 | 1.794 | 0.0985 | 36.4 |
| 38 | 3.78 | 17.6 | 1.519 | 0.0956 | 26.4 |
| 39 | 3.91 | 17.6 | 1.551 | 0.0889 | 32.0 |
| 40 | 4.04 | 17.6 | 1.435 | 0.0917 | 26.7 |
| 41 | 4.12 | 17.5 | 1.485 | 0.0963 | 28.6 |
| 42 | 4.20 | 17.5 | 1.254 | 0.0873 | 21.7 |
| 43 | 4.29 | 17.5 | 1.561 | 0.0929 | 26.9 |
| 44 | 4.38 | 17.4 | 1.323 | 0.0980 | 20.8 |
| 45 | 4.44 | 17.4 | 1.515 | 0.0979 | 24.2 |
| 46 | 4.51 | 17.4 | 1.996 | 0.1103 | 42.2 |
| 47 | 4.55 | 17.4 | 1.935 | 0.1090 | 38.7 |
| 48 | 4.61 | 17.4 | 2.115 | 0.1081 | 42.6 |
| 49 | 4.66 | 17.4 | 1.729 | 0.1046 | 32.7 |
| 50 | 4.72 | 17.3 | 1.727 | 0.1104 | 30.0 |
| 51 | 4.79 | 17.3 | 1.728 | 0.1098 | 30.7 |
| 52 | 4.86 | 17.3 | 1.613 | 0.1078 | 29.0 |
| 53 | 4.94 | 17.3 | 1.500 | 0.1079 | 28.3 |
| 54 | 5.03 | 17.2 | 1.735 | 0.1063 | 34.5 |
| 55 | 5.13 | 17.2 | 1.642 | 0.1238 | 30.5 |
| 56 | 5.19 | 17.2 | 1.495 | 0.1284 | 25.1 |
| 57 | 5.26 | 17.1 | 1.555 | 0.1204 | 27.7 |
| 58 | 5.36 | 17.1 | 0.944 | 0.1405 | 9.6 |
| 59 | 5.47 | 17.1 | 1.167 | 0.1543 | 11.8 |
| 60 | 5.57 | 17.0 | 1.061 | 0.1533 | 8.7 |
| 61 | 5.67 | 17.0 | 1.299 | 0.1810 | 10.5 |
| 62 | 5.76 | 16.9 | 1.405 | 0.1918 | 12.9 |
| 63 | 5.84 | 16.9 | 1.708 | 0.1998 | 18.4 |
| 64 | 5.97 | 16.9 | 1.533 | 0.2357 | 12.6 |
| 65 | 6.12 | 16.8 | 1.361 | 0.2294 | 11.4 |
| 66 | 6.23 | 16.7 | 1.496 | 0.2275 | 10.4 |
| 67 | 6.32 | 16.7 | 1.299 | 0.2171 | 8.7 |
| 68 | 6.44 | 16.6 | 0.717 | 0.2141 | 3.0 |
| 69 | 6.51 | 16.6 | 0.790 | 0.1942 | 4.7 |
| 70 | 6.69 | 16.5 | 1.605 | 0.1929 | 13.4 |
| 71 | 6.76 | 16.5 | 1.285 | 0.1699 | 12.3 |
| 72 | 6.83 | 16.5 | 1.175 | 0.1640 | 9.5 |
| 73 | 6.99 | 16.4 | 1.208 | 0.1743 | 9.2 |
| 74 | 7.06 | 16.4 | 1.254 | 0.1839 | 10.4 |
| 75 | 7.14 | 16.3 | 1.217 | 0.1910 | 8.9 |
| 76 | 7.24 | 16.3 | 1.365 | 0.1997 | 12.5 |
| 77 | 7.36 | 16.2 | 1.343 | 0.2180 | 8.1 |
| 78 | 7.58 | 16.1 | 1.149 | 0.2545 | 5.6 |
| 79 | 7.75 | 16.0 | 1.169 | 0.2599 | 6.9 |
| 80 | 7.84 | 16.0 | 1.146 | 0.2508 | 6.7 |
| 81 | 8.10 | 15.8 | 1.254 | 0.2582 | 7.7 |
| 82 | 8.19 | 15.8 | 0.776 | 0.2734 | 2.6 |
| 83 | 8.27 | 15.7 | 0.827 | 0.2538 | 3.6 |
| 84 | 8.36 | 15.7 | 0.686 | 0.2287 | 2.2 |
| 85 | 8.43 | 15.7 | 0.688 | 0.2272 | 2.2 |
| 86 | 8.52 | 15.6 | 0.516 | 0.2175 | 1.4 |
| 87 | 8.58 | 15.6 | 0.488 | 0.2166 | 1.2 |
| 88 | 8.65 | 15.5 | 0.610 | 0.2062 | 1.9 |
| 89 | 8.71 | 15.5 | 0.650 | 0.2001 | 2.5 |
| 90 | 8.80 | 15.4 | 0.523 | 0.1890 | 1.4 |
| 91 | 8.86 | 15.4 | 0.640 | 0.1966 | 1.9 |
| 92 | 8.93 | 15.4 | 0.575 | 0.1965 | 1.8 |
| 93 | 8.99 | 15.3 | 0.641 | 0.2000 | 2.0 |
| 94 | 9.09 | 15.3 | 0.834 | 0.2196 | 3.2 |
| 95 | 9.18 | 15.2 | 0.786 | 0.2118 | 2.9 |
| 96 | 9.29 | 15.2 | 1.041 | 0.2169 | 4.8 |
| 97 | 9.38 | 15.1 | 1.068 | 0.2326 | 4.5 |
| 98 | 9.50 | 15.0 | 1.130 | 0.2316 | 5.7 |
| 99 | 9.65 | 15.0 | 1.142 | 0.2487 | 4.9 |
| 100 | 9.77 | 14.9 | 1.175 | 0.2593 | 5.1 |
| 101 | 9.93 | 14.8 | 1.111 | 0.2332 | 4.7 |
| 102 | 10.02 | 14.7 | 0.945 | 0.2205 | 3.9 |
| 103 | 10.18 | 14.6 | 1.138 | 0.2189 | 5.2 |
| 104 | 10.31 | 14.6 | 0.866 | 0.2000 | 3.8 |
| 105 | 10.41 | 14.5 | 0.795 | 0.1966 | 3.9 |
| 106 | 10.50 | 14.4 | 0.959 | 0.1940 | 4.9 |
| 107 | 10.57 | 14.4 | 0.574 | 0.2027 | 2.0 |
| 108 | 10.64 | 14.4 | 0.609 | 0.1996 | 2.2 |
| 109 | 10.70 | 14.3 | 0.506 | 0.1980 | 1.5 |
| 110 | 10.76 | 14.3 | 0.613 | 0.1989 | 1.8 |
| 111 | 10.82 | 14.2 | 0.537 | 0.1984 | 1.4 |
| 112 | 10.89 | 14.2 | 0.486 | 0.1982 | 1.3 |
| 113 | 10.97 | 14.1 | 0.474 | 0.1942 | 1.2 |
| 114 | 11.06 | 14.1 | 0.493 | 0.1926 | 1.2 |
| 115 | 11.13 | 14.0 | 0.338 | 0.1862 | 0.6 |
| 116 | 11.19 | 14.0 | 0.398 | 0.1877 | 0.8 |
| 117 | 11.25 | 14.0 | 0.305 | 0.1832 | 0.5 |
| 118 | 11.32 | 13.9 | 0.398 | 0.1963 | 0.7 |
| 119 | 11.39 | 13.9 | 0.298 | 0.1888 | 0.4 |
| 120 | 11.53 | 13.8 | 0.343 | 0.1941 | 0.5 |
| 121 | 11.62 | 13.7 | 0.363 | 0.1915 | 0.6 |
| 122 | 11.67 | 13.7 | 0.267 | 0.1997 | 0.4 |
| 123 | 11.72 | 13.7 | 0.276 | 0.2036 | 0.4 |
| 124 | 11.78 | 13.6 | 0.311 | 0.1969 | 0.4 |
| 125 | 11.82 | 13.6 | 0.294 | 0.1991 | 0.4 |
| 126 | 11.88 | 13.6 | 0.262 | 0.1930 | 0.3 |
| 127 | 11.93 | 13.5 | 0.278 | 0.1923 | 0.4 |
| 128 | 11.97 | 13.5 | 0.263 | 0.1868 | 0.3 |
| 129 | 12.03 | 13.5 | 0.318 | 0.1848 | 0.5 |
| 130 | 12.13 | 13.4 | 0.304 | 0.1823 | 0.5 |
| 131 | 12.17 | 13.4 | 0.358 | 0.1797 | 0.6 |
| 132 | 12.28 | 13.3 | 0.395 | 0.1627 | 0.9 |
| 133 | 12.42 | 13.2 | 0.477 | 0.1772 | 1.0 |
| 134 | 12.61 | 13.1 | 0.670 | 0.1971 | 2.0 |
| 135 | 12.73 | 13.0 | 0.568 | 0.2182 | 1.6 |
| 136 | 12.89 | 12.9 | 0.606 | 0.2124 | 1.5 |
| 137 | 12.97 | 12.8 | 0.777 | 0.1927 | 2.6 |
| 138 | 13.11 | 12.8 | 0.568 | 0.1774 | 1.5 |
| 139 | 13.24 | 12.7 | 0.768 | 0.1786 | 2.8 |
| 140 | 13.39 | 12.6 | 0.651 | 0.1619 | 2.2 |
| 141 | 13.54 | 12.5 | 0.812 | 0.1466 | 3.7 |
| 142 | 13.64 | 12.4 | 0.674 | 0.1574 | 2.2 |
| 143 | 13.81 | 12.3 | 1.240 | 0.1351 | 7.8 |
| 144 | 13.94 | 12.2 | 0.935 | 0.1131 | 5.5 |
| 145 | 17.43 | 9.9 | 0.689 | 0.3818 | 0.7 |
| 146 | 17.56 | 9.8 | 0.539 | 0.3721 | 0.5 |
| 147 | 17.63 | 9.7 | 0.375 | 0.3443 | 0.3 |
| 148 | 17.70 | 9.7 | 0.385 | 0.2891 | 0.4 |
| 149 | 17.80 | 9.6 | 0.712 | 0.2775 | 1.2 |
| 150 | 17.87 | 9.6 | 0.765 | 0.2590 | 1.5 |
| 151 | 17.92 | 9.6 | 0.675 | 0.2863 | 1.3 |
| 152 | 18.00 | 9.5 | 0.900 | 0.3080 | 1.8 |
| 153 | 18.07 | 9.5 | 0.697 | 0.3390 | 1.0 |
| 154 | 18.11 | 9.4 | 0.620 | 0.3024 | 0.9 |
| 155 | 18.18 | 9.4 | 0.786 | 0.2926 | 1.2 |
| 156 | 18.23 | 9.4 | 0.744 | 0.2586 | 1.3 |
| 157 | 18.28 | 9.3 | 0.678 | 0.2672 | 1.1 |
| 158 | 18.33 | 9.3 | 0.696 | 0.2727 | 1.5 |
| 159 | 18.39 | 9.2 | 0.555 | 0.2597 | 0.8 |
| 160 | 18.46 | 9.2 | 0.680 | 0.2685 | 1.1 |
| 161 | 18.49 | 9.2 | 0.563 | 0.2987 | 0.8 |
| 162 | 18.54 | 9.2 | 0.653 | 0.2876 | 0.9 |
| 163 | 18.60 | 9.1 | 0.552 | 0.2599 | 0.8 |
| 164 | 18.70 | 9.1 | 0.649 | 0.3394 | 0.7 |
| 165 | 18.81 | 9.0 | 0.548 | 0.3509 | 0.7 |
| 166 | 18.92 | 8.9 | 0.665 | 0.4656 | 0.6 |
| 167 | 19.01 | 8.9 | 0.596 | 0.3850 | 0.6 |
| 168 | 19.10 | 8.8 | 0.332 | 0.4725 | 0.1 |
| 169 | 19.16 | 8.8 | 0.292 | 0.3935 | 0.1 |
| 170 | 19.27 | 8.7 | 0.607 | 0.3080 | 0.8 |
| 171 | 19.38 | 8.6 | 0.570 | 0.2618 | 0.8 |
| 172 | 19.41 | 8.6 | 0.590 | 0.2454 | 0.9 |
| 173 | 19.50 | 8.6 | 0.654 | 0.2495 | 1.1 |
| 174 | 19.54 | 8.5 | 0.463 | 0.2487 | 0.4 |
| 175 | 19.60 | 8.5 | 0.541 | 0.2112 | 0.8 |
| 176 | 19.69 | 8.4 | 0.749 | 0.2038 | 1.4 |
| 177 | 19.95 | 8.3 | 0.190 | 0.2952 | 0.1 |
| 178 | 19.98 | 8.3 | 0.194 | 0.3179 | 0.1 |
| 179 | 20.00 | 8.2 | 0.204 | 0.3168 | 0.1 |
| 180 | 20.04 | 8.2 | 0.162 | 0.2555 | 0.1 |

The heat capacity comes to 2.63 MJ/(m³ K), and the last column to 1.53 W/(m K). The mean mode moves at 0.83 km/s and has a width of 0.16 THz, against a mean spacing between branches of 20.10/180 = 0.11 THz. Weighted by the particle conductivity, the median speed is 2.03 km/s, the median lifetime 1.5 ps and the median mean free path 3.4 nm.

#### The conductivity

Conductivities are in W/(m K). x, y and z are the Cartesian axes in which the conventional cell's unit vectors are a = (1.000, 0.000, 0.000), b = (0.000, 1.000, 0.000), c = (0.000, 0.000, 1.000).

| T (K) | xx | yy | zz | yz | xz | xy | Mean as particles | Mean between branches | Mean in total | Width ÷ frequency, capped at 100%, mean by heat capacity |
| --- | --- | --- | --- | --- | --- | --- | --- | --- | --- | --- |
| 50 | 5.968 | 6.170 | 3.158 | 0.000 | 0.000 | 0.000 | 4.994 | 0.105 | 5.099 | 0.2% |
| 100 | 4.571 | 4.750 | 2.851 | 0.000 | 0.000 | 0.000 | 3.661 | 0.396 | 4.057 | 0.6% |
| 150 | 3.734 | 3.880 | 2.509 | 0.000 | 0.000 | 0.000 | 2.756 | 0.619 | 3.374 | 1.0% |
| 200 | 3.208 | 3.335 | 2.252 | 0.000 | 0.000 | 0.000 | 2.183 | 0.749 | 2.932 | 1.3% |
| 300 | 2.581 | 2.684 | 1.915 | 0.000 | 0.000 | 0.000 | 1.529 | 0.865 | 2.394 | 2.0% |
| 400 | 2.212 | 2.299 | 1.706 | 0.000 | 0.000 | 0.000 | 1.172 | 0.900 | 2.072 | 2.7% |
| 500 | 1.966 | 2.040 | 1.564 | 0.000 | 0.000 | 0.000 | 0.949 | 0.908 | 1.857 | 3.3% |
| 600 | 1.789 | 1.854 | 1.460 | 0.000 | 0.000 | 0.000 | 0.796 | 0.905 | 1.701 | 4.0% |
| 750 | 1.600 | 1.654 | 1.346 | 0.000 | 0.000 | 0.000 | 0.641 | 0.893 | 1.534 | 5.0% |
| 900 | 1.467 | 1.512 | 1.264 | 0.000 | 0.000 | 0.000 | 0.536 | 0.878 | 1.414 | 6.0% |

At 300 K the principal values are 1.92, 2.58 and 2.68, and the terms between branches give 36% of the mean. From 300 to 600 K the mean goes as T to the power −0.49, where particles with a classical heat capacity would give −1. The value at 50 K hangs on few modes, and is the least sure.

With the heat capacity C, the mean conductivity gives the diffusivity κ/C, which sets how fast a change of temperature spreads, and the effusivity √(κC), which sets how much heat a surface takes up.

| T (K) | κ (W/(m K)) | C (MJ/(m³ K)) | Diffusivity (mm²/s) | Effusivity (W √s/(m² K)) |
| --- | --- | --- | --- | --- |
| 100 | 4.06 | 1.24 | 3.28 | 2240 |
| 300 | 2.39 | 2.63 | 0.912 | 2510 |
| 600 | 1.70 | 3.07 | 0.553 | 2290 |

#### Which phonons carry it

| Frequency (THz) | Particle conductivity at 300 K (mW/(m K)) |
| --- | --- |
| 0.00 to 1.01 | 111.1 |
| 1.01 to 2.01 | 122.4 |
| 2.01 to 3.02 | 205.2 |
| 3.02 to 4.02 | 159.5 |
| 4.02 to 5.03 | 445.9 |
| 5.03 to 6.03 | 169.2 |
| 6.03 to 7.04 | 82.1 |
| 7.04 to 8.04 | 59.8 |
| 8.04 to 9.05 | 31.9 |
| 9.05 to 10.05 | 40.1 |
| 10.05 to 11.06 | 29.0 |
| 11.06 to 12.06 | 8.1 |
| 12.06 to 13.07 | 11.0 |
| 13.07 to 14.07 | 23.1 |
| 14.07 to 15.08 | 2.1 |
| 15.08 to 16.08 | 0.0 |
| 16.08 to 17.09 | 0.0 |
| 17.09 to 18.09 | 8.9 |
| 18.09 to 19.10 | 12.6 |
| 19.10 to 20.10 | 6.8 |

| Mean free path up to (nm) | Share of the particle conductivity |
| --- | --- |
| 0.24 | 0.3% |
| 0.48 | 2.0% |
| 0.96 | 9.5% |
| 1.9 | 25.1% |
| 3.9 | 59.4% |
| 7.7 | 92.1% |
| 15 | 95.2% |
| 31 | 95.8% |
| 62 | 96.6% |

Walls a distance L apart add a rate of about v/L to each mode. This is the mean conductivity with them, taking the terms between branches as unchanged, beside that of an isotopically pure crystal.

| T (K) | Large crystal | L = 10 nm | L = 30 nm | L = 100 nm | L = 1,000 nm | No isotopes |
| --- | --- | --- | --- | --- | --- | --- |
| 100 | 4.06 | 1.96 | 2.80 | 3.46 | 3.96 | 4.19 |
| 300 | 2.39 | 1.98 | 2.20 | 2.32 | 2.38 | 2.42 |
| 600 | 1.70 | 1.57 | 1.65 | 1.68 | 1.70 | 1.71 |

#### Convergence

At 300 K, as means over directions in W/(m K):

| Run | Wave vectors | Range of the constants (Å) | As particles | Between branches | Total |
| --- | --- | --- | --- | --- | --- |
| Main | 75 | 5.07 | 1.529 | 0.865 | 2.394 |
| Coarser mesh | 32 | 5.07 | 0.896 | 1.089 | 1.985 |
| Coarser mesh and shorter range | 32 | 4.24 | 0.790 | 1.077 | 1.867 |

The runs' differences give an error bar on the mean at 300 K. Where the finer mesh gives more, what a mesh misses is taken to go as its spacing.

| Source | Arithmetic | Change (W/(m K)) |
| --- | --- | --- |
| Mesh, carried on to an endless one | (2.394 − 1.985)/(∛(75/32) − 1) | 1.246 |
| Range of the constants | 1.867 − 1.985 | −0.118 |

The root of the sum of their squares is 1.252 W/(m K).

A finite mesh misses the longest sound waves, and relaxation times treat collisions that keep the crystal momentum as if they resisted the flow. Both tend to make the value too low, and leaving out four-phonon scattering and defects makes it too high.

### Ordering F1-106

The structure (60 atoms in the primitive cell) is at rest in the potential, and its harmonic constants come from a supercell of 3420 atoms.

#### How anharmonic it is

Six supercells were drawn at each temperature from the harmonic phonons' own distribution of displacements, with zero-point motion and without modes under 0.3 THz. The measure is the rms of the force that the harmonic constants miss, over the rms of the whole force. The test's supercell is smaller than the phonons', and has harmonic constants of its own. Perturbation theory is taken here to be rough where that passes 0.4.

| T (K) | All atoms | Mo | Ba | Sr | Pb | O |
| --- | --- | --- | --- | --- | --- | --- |
| 100 | 0.144 | 0.177 | 0.156 | 0.186 | 0.280 | 0.116 |
| 300 | 0.233 | 0.243 | 0.204 | 0.296 | 0.582 | 0.188 |
| 600 | 0.349 | 0.302 | 0.262 | 0.391 | 0.764 | 0.291 |

#### Third-order force constants

Each atom of the primitive cell was moved by ±0.03 Å along each axis, together with each atom within 5.06 Å of it, in a supercell of 240 atoms. That took 110,160 supercells. From the force F on a third atom, Φ = −[F(+,+) − F(+,−) − F(−,+) + F(−,−)]/(4h²), where h is the step. The constants were kept for the 74,580 ordered sets of three atoms, the first in the primitive cell, that all lie within that range of one another. They should not depend on the order of the three, and averaging over the orders changed them by 0.69%. They should also sum to zero over any one atom, since moving the whole crystal costs nothing. The cut-off breaks that rule slightly, and restoring it changed them by 3.76%.

#### Widths

A mode decays into two others, or merges with one, at a rate given by the golden rule, and its width is that rate over 2π. The sum runs over a mesh of 75 wave vectors, of which 18 are distinct, with tetrahedra for the conservation of energy. Natural isotopes add a width that doesn't depend on temperature. Widths here are full widths in THz, and a lifetime is τ = 1/(2π × width). These are the optical modes at Γ. The rule fails for a mode that is wider than its frequency, and overstates the isotopes' width in a flat branch. No separate long-range electric term is added to the phonons, so the splitting of longitudinal from transverse optical modes is missing at Γ and rough near it.

| Mode | THz | Width at 100 K | 300 K | 600 K | From isotopes | Lifetime at 300 K (ps) |
| --- | --- | --- | --- | --- | --- | --- |
| 4 | 0.72 | 0.0047 | 0.0159 | 0.0323 | 0.0000 | 10.0 |
| 5 | 0.88 | 0.0036 | 0.0160 | 0.0345 | 0.0000 | 9.92 |
| 6 | 0.94 | 0.0069 | 0.0280 | 0.0587 | 0.0000 | 5.69 |
| 7 | 0.98 | 0.0052 | 0.0213 | 0.0454 | 0.0000 | 7.46 |
| 8 | 0.99 | 0.0053 | 0.0213 | 0.0448 | 0.0000 | 7.45 |
| 9 | 1.07 | 0.0070 | 0.0268 | 0.0560 | 0.0000 | 5.94 |
| 10 | 1.13 | 0.0047 | 0.0199 | 0.0421 | 0.0000 | 7.97 |
| 11 | 1.23 | 0.0053 | 0.0227 | 0.0483 | 0.0000 | 6.99 |
| 12 | 1.33 | 0.0041 | 0.0175 | 0.0370 | 0.0001 | 9.04 |
| 13 | 1.49 | 0.0048 | 0.0194 | 0.0406 | 0.0001 | 8.18 |
| 14 | 1.57 | 0.0105 | 0.0373 | 0.0768 | 0.0000 | 4.27 |
| 15 | 1.64 | 0.0146 | 0.0499 | 0.1021 | 0.0000 | 3.19 |
| 16 | 2.49 | 0.0408 | 0.1540 | 0.3185 | 0.0000 | 1.03 |
| 17 | 2.59 | 0.0131 | 0.0467 | 0.0957 | 0.0002 | 3.40 |
| 18 | 2.60 | 0.0103 | 0.0392 | 0.0810 | 0.0002 | 4.03 |
| 19 | 2.67 | 0.0103 | 0.0395 | 0.0815 | 0.0002 | 4.01 |
| 20 | 2.68 | 0.0450 | 0.1763 | 0.3668 | 0.0000 | 0.903 |
| 21 | 2.75 | 0.0082 | 0.0333 | 0.0694 | 0.0006 | 4.70 |
| 22 | 2.89 | 0.0126 | 0.0501 | 0.1038 | 0.0008 | 3.12 |
| 23 | 2.90 | 0.0115 | 0.0468 | 0.0970 | 0.0012 | 3.32 |
| 24 | 2.98 | 0.0117 | 0.0463 | 0.0958 | 0.0014 | 3.34 |
| 25 | 2.99 | 0.0121 | 0.0474 | 0.0978 | 0.0012 | 3.28 |
| 26 | 3.01 | 0.0122 | 0.0503 | 0.1048 | 0.0005 | 3.13 |
| 27 | 3.11 | 0.0094 | 0.0388 | 0.0806 | 0.0007 | 4.04 |
| 28 | 3.15 | 0.0099 | 0.0378 | 0.0779 | 0.0011 | 4.10 |
| 29 | 3.23 | 0.0109 | 0.0432 | 0.0893 | 0.0006 | 3.63 |
| 30 | 3.30 | 0.0213 | 0.0824 | 0.1709 | 0.0006 | 1.92 |
| 31 | 3.30 | 0.0145 | 0.0555 | 0.1149 | 0.0006 | 2.83 |
| 32 | 3.35 | 0.0107 | 0.0431 | 0.0896 | 0.0009 | 3.62 |
| 33 | 3.42 | 0.0101 | 0.0368 | 0.0755 | 0.0012 | 4.19 |
| 34 | 3.46 | 0.0218 | 0.0865 | 0.1797 | 0.0006 | 1.83 |
| 35 | 3.48 | 0.0109 | 0.0407 | 0.0837 | 0.0006 | 3.85 |
| 36 | 3.57 | 0.0167 | 0.0607 | 0.1245 | 0.0004 | 2.60 |
| 37 | 3.57 | 0.0102 | 0.0392 | 0.0811 | 0.0005 | 4.01 |
| 38 | 3.63 | 0.0150 | 0.0549 | 0.1126 | 0.0004 | 2.88 |
| 39 | 3.67 | 0.0108 | 0.0383 | 0.0783 | 0.0003 | 4.13 |
| 40 | 3.75 | 0.0207 | 0.0715 | 0.1459 | 0.0003 | 2.22 |
| 41 | 3.80 | 0.0218 | 0.0811 | 0.1671 | 0.0003 | 1.95 |
| 42 | 3.81 | 0.0270 | 0.0965 | 0.1981 | 0.0004 | 1.64 |
| 43 | 3.87 | 0.0234 | 0.0824 | 0.1688 | 0.0004 | 1.92 |
| 44 | 3.88 | 0.0235 | 0.0875 | 0.1806 | 0.0004 | 1.81 |
| 45 | 3.91 | 0.0212 | 0.0752 | 0.1542 | 0.0003 | 2.11 |
| 46 | 3.93 | 0.0310 | 0.1124 | 0.2312 | 0.0003 | 1.41 |
| 47 | 4.04 | 0.0172 | 0.0613 | 0.1258 | 0.0011 | 2.55 |
| 48 | 4.04 | 0.0161 | 0.0570 | 0.1172 | 0.0011 | 2.74 |
| 49 | 4.07 | 0.0183 | 0.0629 | 0.1286 | 0.0005 | 2.51 |
| 50 | 4.11 | 0.0116 | 0.0430 | 0.0888 | 0.0005 | 3.66 |
| 51 | 4.21 | 0.0164 | 0.0595 | 0.1225 | 0.0010 | 2.63 |
| 52 | 4.27 | 0.0199 | 0.0669 | 0.1364 | 0.0010 | 2.35 |
| 53 | 4.37 | 0.0392 | 0.1417 | 0.2916 | 0.0002 | 1.12 |
| 54 | 4.42 | 0.0410 | 0.1461 | 0.3000 | 0.0002 | 1.09 |
| 55 | 4.78 | 0.0348 | 0.1293 | 0.2677 | 0.0003 | 1.23 |
| 56 | 4.80 | 0.0456 | 0.1629 | 0.3351 | 0.0004 | 0.975 |
| 57 | 4.87 | 0.0096 | 0.0375 | 0.0800 | 0.0031 | 3.91 |
| 58 | 5.01 | 0.0104 | 0.0379 | 0.0797 | 0.0036 | 3.83 |
| 59 | 5.13 | 0.0102 | 0.0382 | 0.0806 | 0.0027 | 3.89 |
| 60 | 5.17 | 0.0104 | 0.0383 | 0.0804 | 0.0028 | 3.87 |
| 61 | 5.19 | 0.0371 | 0.1373 | 0.2842 | 0.0005 | 1.16 |
| 62 | 5.22 | 0.0473 | 0.1670 | 0.3436 | 0.0004 | 0.951 |
| 63 | 5.58 | 0.0074 | 0.0270 | 0.0573 | 0.0039 | 5.14 |
| 64 | 5.98 | 0.0785 | 0.2400 | 0.4845 | 0.0039 | 0.653 |
| 65 | 6.03 | 0.0982 | 0.2822 | 0.5648 | 0.0013 | 0.561 |
| 66 | 6.66 | 0.0583 | 0.1731 | 0.3497 | 0.0039 | 0.899 |
| 67 | 6.69 | 0.0540 | 0.1598 | 0.3229 | 0.0053 | 0.964 |
| 68 | 6.71 | 0.0540 | 0.1820 | 0.3765 | 0.0056 | 0.848 |
| 69 | 6.76 | 0.0474 | 0.1621 | 0.3375 | 0.0055 | 0.950 |
| 70 | 6.88 | 0.0445 | 0.1487 | 0.3070 | 0.0081 | 1.01 |
| 71 | 6.90 | 0.0466 | 0.1543 | 0.3176 | 0.0050 | 0.999 |
| 72 | 7.25 | 0.0578 | 0.1863 | 0.3817 | 0.0038 | 0.837 |
| 73 | 7.28 | 0.0548 | 0.1769 | 0.3637 | 0.0048 | 0.876 |
| 74 | 7.28 | 0.0462 | 0.1541 | 0.3193 | 0.0046 | 1.00 |
| 75 | 7.29 | 0.0608 | 0.1938 | 0.3967 | 0.0036 | 0.806 |
| 76 | 7.38 | 0.0610 | 0.1909 | 0.3889 | 0.0027 | 0.822 |
| 77 | 7.41 | 0.0512 | 0.1599 | 0.3270 | 0.0022 | 0.982 |
| 78 | 7.49 | 0.0859 | 0.2898 | 0.5987 | 0.0023 | 0.545 |
| 79 | 7.95 | 0.0797 | 0.2615 | 0.5376 | 0.0067 | 0.593 |
| 80 | 8.06 | 0.0958 | 0.3294 | 0.6861 | 0.0089 | 0.470 |
| 81 | 8.08 | 0.0883 | 0.2976 | 0.6173 | 0.0075 | 0.522 |
| 82 | 8.18 | 0.0945 | 0.3197 | 0.6616 | 0.0078 | 0.486 |
| 83 | 8.24 | 0.0986 | 0.3527 | 0.7432 | 0.0122 | 0.436 |
| 84 | 8.45 | 0.0711 | 0.2318 | 0.4809 | 0.0006 | 0.685 |
| 85 | 8.45 | 0.0646 | 0.2098 | 0.4354 | 0.0005 | 0.756 |
| 86 | 8.51 | 0.0623 | 0.2061 | 0.4290 | 0.0004 | 0.771 |
| 87 | 8.55 | 0.0618 | 0.2015 | 0.4188 | 0.0009 | 0.787 |
| 88 | 8.68 | 0.0567 | 0.1939 | 0.4076 | 0.0021 | 0.812 |
| 89 | 8.69 | 0.0517 | 0.1716 | 0.3589 | 0.0030 | 0.911 |
| 90 | 8.87 | 0.0704 | 0.2212 | 0.4565 | 0.0007 | 0.717 |
| 91 | 8.87 | 0.0682 | 0.2203 | 0.4565 | 0.0009 | 0.720 |
| 92 | 8.99 | 0.0731 | 0.2318 | 0.4803 | 0.0012 | 0.683 |
| 93 | 9.00 | 0.0706 | 0.2135 | 0.4388 | 0.0014 | 0.740 |
| 94 | 9.20 | 0.0539 | 0.1697 | 0.3518 | 0.0006 | 0.935 |
| 95 | 9.26 | 0.0635 | 0.1981 | 0.4090 | 0.0008 | 0.800 |
| 96 | 9.44 | 0.0573 | 0.1815 | 0.3753 | 0.0016 | 0.869 |
| 97 | 9.46 | 0.0576 | 0.1937 | 0.4079 | 0.0013 | 0.816 |
| 98 | 9.59 | 0.0992 | 0.3058 | 0.6225 | 0.0005 | 0.520 |
| 99 | 9.65 | 0.1206 | 0.3761 | 0.7694 | 0.0008 | 0.422 |
| 100 | 9.76 | 0.0802 | 0.2547 | 0.5248 | 0.0006 | 0.623 |
| 101 | 9.83 | 0.0881 | 0.2729 | 0.5607 | 0.0010 | 0.581 |
| 102 | 10.08 | 0.0579 | 0.1650 | 0.3311 | 0.0006 | 0.961 |
| 103 | 10.16 | 0.0510 | 0.1409 | 0.2824 | 0.0005 | 1.13 |
| 104 | 10.18 | 0.0520 | 0.1465 | 0.2950 | 0.0006 | 1.08 |
| 105 | 10.29 | 0.0611 | 0.1868 | 0.3784 | 0.0012 | 0.847 |
| 106 | 10.46 | 0.0657 | 0.1932 | 0.3888 | 0.0014 | 0.818 |
| 107 | 10.64 | 0.0667 | 0.1857 | 0.3718 | 0.0011 | 0.852 |
| 108 | 10.69 | 0.0715 | 0.1953 | 0.3902 | 0.0019 | 0.807 |
| 109 | 10.77 | 0.0664 | 0.1777 | 0.3548 | 0.0013 | 0.889 |
| 110 | 10.83 | 0.1018 | 0.2722 | 0.5420 | 0.0037 | 0.577 |
| 111 | 10.87 | 0.1118 | 0.2959 | 0.5923 | 0.0055 | 0.528 |
| 112 | 11.00 | 0.0744 | 0.2007 | 0.4049 | 0.0022 | 0.784 |
| 113 | 11.06 | 0.0849 | 0.2249 | 0.4503 | 0.0037 | 0.696 |
| 114 | 11.19 | 0.0677 | 0.1846 | 0.3687 | 0.0017 | 0.854 |
| 115 | 11.29 | 0.0815 | 0.2228 | 0.4462 | 0.0016 | 0.709 |
| 116 | 11.29 | 0.0751 | 0.2047 | 0.4142 | 0.0015 | 0.772 |
| 117 | 11.30 | 0.0845 | 0.2268 | 0.4561 | 0.0019 | 0.696 |
| 118 | 11.33 | 0.0639 | 0.1748 | 0.3543 | 0.0035 | 0.893 |
| 119 | 11.35 | 0.1093 | 0.2898 | 0.5827 | 0.0068 | 0.537 |
| 120 | 11.35 | 0.0934 | 0.2507 | 0.5056 | 0.0054 | 0.621 |
| 121 | 11.44 | 0.0761 | 0.1996 | 0.3963 | 0.0028 | 0.787 |
| 122 | 11.49 | 0.0524 | 0.1381 | 0.2747 | 0.0030 | 1.13 |
| 123 | 11.52 | 0.0857 | 0.2305 | 0.4623 | 0.0021 | 0.684 |
| 124 | 11.55 | 0.0763 | 0.2049 | 0.4122 | 0.0037 | 0.763 |
| 125 | 11.81 | 0.0766 | 0.2189 | 0.4425 | 0.0066 | 0.706 |
| 126 | 11.99 | 0.0709 | 0.1899 | 0.3781 | 0.0040 | 0.821 |
| 127 | 12.00 | 0.0745 | 0.2030 | 0.4084 | 0.0049 | 0.765 |
| 128 | 12.04 | 0.0726 | 0.1973 | 0.3949 | 0.0052 | 0.786 |
| 129 | 12.05 | 0.0746 | 0.2177 | 0.4497 | 0.0114 | 0.694 |
| 130 | 12.09 | 0.0652 | 0.1885 | 0.3839 | 0.0028 | 0.832 |
| 131 | 12.13 | 0.0622 | 0.1897 | 0.3916 | 0.0017 | 0.832 |
| 132 | 12.24 | 0.0749 | 0.1928 | 0.3804 | 0.0004 | 0.824 |
| 133 | 12.36 | 0.0594 | 0.1515 | 0.2990 | 0.0007 | 1.05 |
| 134 | 12.40 | 0.0510 | 0.1360 | 0.2719 | 0.0015 | 1.16 |
| 135 | 12.45 | 0.0443 | 0.1171 | 0.2345 | 0.0013 | 1.34 |
| 136 | 12.72 | 0.0817 | 0.2136 | 0.4227 | 0.0013 | 0.740 |
| 137 | 13.07 | 0.0502 | 0.1286 | 0.2556 | 0.0009 | 1.23 |
| 138 | 13.21 | 0.0813 | 0.2102 | 0.4161 | 0.0014 | 0.752 |
| 139 | 13.22 | 0.0579 | 0.1481 | 0.2938 | 0.0016 | 1.06 |
| 140 | 13.27 | 0.0582 | 0.1466 | 0.2896 | 0.0008 | 1.08 |
| 141 | 13.73 | 0.0483 | 0.1249 | 0.2498 | 0.0011 | 1.26 |
| 142 | 13.88 | 0.0388 | 0.1021 | 0.2048 | 0.0021 | 1.53 |
| 143 | 14.17 | 0.0298 | 0.0858 | 0.1748 | 0.0005 | 1.84 |
| 144 | 14.21 | 0.0351 | 0.1002 | 0.2039 | 0.0006 | 1.58 |
| 145 | 17.14 | 0.1184 | 0.3598 | 0.7303 | 0.0000 | 0.442 |
| 146 | 17.44 | 0.1135 | 0.2619 | 0.5085 | 0.0024 | 0.602 |
| 147 | 17.50 | 0.1864 | 0.5034 | 1.0003 | 0.0140 | 0.308 |
| 148 | 17.53 | 0.0821 | 0.2057 | 0.4044 | 0.0023 | 0.765 |
| 149 | 17.56 | 0.1842 | 0.4961 | 0.9852 | 0.0186 | 0.309 |
| 150 | 17.57 | 0.1107 | 0.3029 | 0.6031 | 0.0033 | 0.520 |
| 151 | 17.66 | 0.1025 | 0.2353 | 0.4558 | 0.0039 | 0.665 |
| 152 | 17.73 | 0.1004 | 0.1970 | 0.3699 | 0.0161 | 0.747 |
| 153 | 17.86 | 0.1555 | 0.4453 | 0.8923 | 0.0092 | 0.350 |
| 154 | 17.87 | 0.1003 | 0.1967 | 0.3695 | 0.0187 | 0.739 |
| 155 | 17.91 | 0.0846 | 0.1939 | 0.3754 | 0.0131 | 0.769 |
| 156 | 17.92 | 0.1269 | 0.2644 | 0.5028 | 0.0148 | 0.570 |
| 157 | 17.95 | 0.0957 | 0.2081 | 0.3984 | 0.0085 | 0.735 |
| 158 | 17.97 | 0.1493 | 0.3896 | 0.7700 | 0.0133 | 0.395 |
| 159 | 18.11 | 0.0920 | 0.1927 | 0.3662 | 0.0167 | 0.760 |
| 160 | 18.13 | 0.0969 | 0.2208 | 0.4266 | 0.0145 | 0.676 |
| 161 | 18.47 | 0.1773 | 0.3465 | 0.6476 | 0.0225 | 0.431 |
| 162 | 18.50 | 0.3148 | 0.6420 | 1.2080 | 0.0386 | 0.234 |
| 163 | 18.53 | 0.1664 | 0.3426 | 0.6468 | 0.0239 | 0.434 |
| 164 | 18.64 | 0.1878 | 0.4419 | 0.8514 | 0.0136 | 0.349 |
| 165 | 18.85 | 0.1673 | 0.3637 | 0.6911 | 0.0106 | 0.425 |
| 166 | 18.91 | 0.1620 | 0.3509 | 0.6664 | 0.0110 | 0.440 |
| 167 | 18.96 | 0.3564 | 0.7857 | 1.4960 | 0.0168 | 0.198 |
| 168 | 19.05 | 0.1580 | 0.3198 | 0.6004 | 0.0234 | 0.464 |
| 169 | 19.14 | 0.2248 | 0.4241 | 0.7852 | 0.0287 | 0.352 |
| 170 | 19.17 | 0.1231 | 0.2407 | 0.4492 | 0.0215 | 0.607 |
| 171 | 19.19 | 0.2175 | 0.4148 | 0.7700 | 0.0172 | 0.368 |
| 172 | 19.38 | 0.1775 | 0.3226 | 0.5920 | 0.0149 | 0.472 |
| 173 | 19.39 | 0.1108 | 0.1965 | 0.3587 | 0.0152 | 0.752 |
| 174 | 19.43 | 0.1493 | 0.2596 | 0.4718 | 0.0166 | 0.576 |
| 175 | 19.53 | 0.1047 | 0.1828 | 0.3327 | 0.0276 | 0.756 |
| 176 | 19.65 | 0.1162 | 0.1923 | 0.3455 | 0.0418 | 0.680 |
| 177 | 20.04 | 0.2006 | 0.3273 | 0.5855 | 0.1364 | 0.343 |
| 178 | 20.06 | 0.1187 | 0.2010 | 0.3625 | 0.1282 | 0.483 |
| 179 | 20.07 | 0.1148 | 0.2002 | 0.3635 | 0.0771 | 0.574 |
| 180 | 20.11 | 0.0474 | 0.0842 | 0.1536 | 0.0159 | 1.59 |

Over the whole mesh at 300 K, with the branches numbered by frequency and the means weighted by heat capacity:

| Branch | Mean THz | Heat capacity (kJ/(m³ K)) | Mean speed (km/s) | Mean width (THz) | Particle conductivity (mW/(m K)) |
| --- | --- | --- | --- | --- | --- |
| 1 | 0.79 | 17.9 | 0.479 | 0.0164 | 21.9 |
| 2 | 0.87 | 17.9 | 0.552 | 0.0163 | 44.1 |
| 3 | 0.93 | 17.9 | 0.508 | 0.0166 | 20.9 |
| 4 | 1.00 | 18.1 | 0.523 | 0.0161 | 28.7 |
| 5 | 1.08 | 18.1 | 0.456 | 0.0169 | 19.8 |
| 6 | 1.13 | 18.1 | 0.380 | 0.0199 | 10.1 |
| 7 | 1.21 | 18.1 | 0.476 | 0.0174 | 16.7 |
| 8 | 1.26 | 18.1 | 0.444 | 0.0174 | 14.4 |
| 9 | 1.32 | 18.1 | 0.318 | 0.0179 | 9.5 |
| 10 | 1.41 | 18.1 | 0.462 | 0.0209 | 19.2 |
| 11 | 1.47 | 18.1 | 0.300 | 0.0244 | 4.9 |
| 12 | 1.53 | 18.1 | 0.349 | 0.0245 | 8.5 |
| 13 | 1.98 | 18.0 | 1.679 | 0.0485 | 74.1 |
| 14 | 2.04 | 18.0 | 1.968 | 0.0578 | 71.0 |
| 15 | 2.34 | 18.0 | 1.828 | 0.0617 | 61.7 |
| 16 | 2.50 | 17.9 | 1.329 | 0.0447 | 48.3 |
| 17 | 2.66 | 17.9 | 1.266 | 0.0463 | 56.4 |
| 18 | 2.76 | 17.9 | 0.474 | 0.0485 | 5.8 |
| 19 | 2.81 | 17.9 | 0.507 | 0.0455 | 7.7 |
| 20 | 2.87 | 17.9 | 0.507 | 0.0509 | 7.9 |
| 21 | 2.91 | 17.9 | 0.204 | 0.0445 | 1.0 |
| 22 | 2.95 | 17.8 | 0.331 | 0.0482 | 2.7 |
| 23 | 2.99 | 17.8 | 0.334 | 0.0483 | 4.3 |
| 24 | 3.03 | 17.8 | 0.306 | 0.0500 | 2.8 |
| 25 | 3.06 | 17.8 | 0.245 | 0.0473 | 1.6 |
| 26 | 3.10 | 17.8 | 0.304 | 0.0491 | 2.3 |
| 27 | 3.15 | 17.8 | 0.280 | 0.0457 | 2.7 |
| 28 | 3.17 | 17.8 | 0.422 | 0.0449 | 5.4 |
| 29 | 3.22 | 17.8 | 0.635 | 0.0497 | 11.5 |
| 30 | 3.27 | 17.8 | 0.409 | 0.0445 | 6.1 |
| 31 | 3.32 | 17.8 | 0.491 | 0.0476 | 6.3 |
| 32 | 3.35 | 17.7 | 0.332 | 0.0421 | 3.9 |
| 33 | 3.40 | 17.7 | 0.390 | 0.0435 | 4.0 |
| 34 | 3.43 | 17.7 | 0.250 | 0.0415 | 2.1 |
| 35 | 3.47 | 17.7 | 0.517 | 0.0507 | 7.4 |
| 36 | 3.52 | 17.7 | 0.653 | 0.0509 | 10.8 |
| 37 | 3.66 | 17.7 | 1.496 | 0.0947 | 27.5 |
| 38 | 3.76 | 17.6 | 1.410 | 0.1029 | 23.0 |
| 39 | 3.87 | 17.6 | 1.214 | 0.0889 | 20.2 |
| 40 | 3.97 | 17.6 | 1.060 | 0.0978 | 15.0 |
| 41 | 4.11 | 17.5 | 1.452 | 0.1057 | 21.9 |
| 42 | 4.17 | 17.5 | 1.450 | 0.0954 | 23.9 |
| 43 | 4.27 | 17.5 | 1.258 | 0.1014 | 17.5 |
| 44 | 4.36 | 17.5 | 1.524 | 0.1093 | 22.8 |
| 45 | 4.42 | 17.4 | 1.385 | 0.1035 | 19.4 |
| 46 | 4.50 | 17.4 | 1.900 | 0.1038 | 39.0 |
| 47 | 4.57 | 17.4 | 1.979 | 0.1125 | 36.5 |
| 48 | 4.62 | 17.4 | 2.026 | 0.1166 | 36.9 |
| 49 | 4.67 | 17.4 | 2.064 | 0.1231 | 36.0 |
| 50 | 4.74 | 17.3 | 1.667 | 0.1107 | 26.4 |
| 51 | 4.81 | 17.3 | 1.733 | 0.1165 | 27.7 |
| 52 | 4.89 | 17.3 | 1.356 | 0.1068 | 22.2 |
| 53 | 4.95 | 17.3 | 1.466 | 0.1134 | 26.1 |
| 54 | 5.03 | 17.2 | 1.560 | 0.1150 | 28.1 |
| 55 | 5.14 | 17.2 | 1.302 | 0.1184 | 21.4 |
| 56 | 5.20 | 17.2 | 1.213 | 0.1209 | 18.8 |
| 57 | 5.27 | 17.1 | 1.758 | 0.1152 | 38.3 |
| 58 | 5.37 | 17.1 | 0.972 | 0.1386 | 9.2 |
| 59 | 5.49 | 17.1 | 0.779 | 0.1636 | 4.6 |
| 60 | 5.59 | 17.0 | 0.975 | 0.1520 | 7.1 |
| 61 | 5.68 | 17.0 | 1.061 | 0.1846 | 6.7 |
| 62 | 5.78 | 16.9 | 1.395 | 0.1815 | 12.5 |
| 63 | 5.85 | 16.9 | 1.636 | 0.2129 | 17.3 |
| 64 | 6.01 | 16.8 | 1.454 | 0.2163 | 14.0 |
| 65 | 6.16 | 16.8 | 1.330 | 0.2304 | 10.8 |
| 66 | 6.28 | 16.7 | 1.447 | 0.2214 | 9.7 |
| 67 | 6.36 | 16.7 | 1.163 | 0.2196 | 8.1 |
| 68 | 6.46 | 16.6 | 1.364 | 0.2014 | 10.9 |
| 69 | 6.57 | 16.6 | 0.949 | 0.1801 | 7.3 |
| 70 | 6.74 | 16.5 | 1.448 | 0.1736 | 14.4 |
| 71 | 6.80 | 16.5 | 1.445 | 0.1701 | 13.8 |
| 72 | 6.88 | 16.4 | 1.470 | 0.1709 | 13.3 |
| 73 | 6.99 | 16.4 | 1.270 | 0.1743 | 10.2 |
| 74 | 7.09 | 16.3 | 1.160 | 0.1755 | 8.7 |
| 75 | 7.17 | 16.3 | 1.089 | 0.1777 | 6.9 |
| 76 | 7.26 | 16.3 | 1.507 | 0.1765 | 14.7 |
| 77 | 7.37 | 16.2 | 1.540 | 0.2062 | 11.5 |
| 78 | 7.56 | 16.1 | 1.869 | 0.2466 | 13.8 |
| 79 | 7.76 | 16.0 | 1.747 | 0.2508 | 13.7 |
| 80 | 7.83 | 16.0 | 1.539 | 0.2618 | 10.0 |
| 81 | 8.03 | 15.9 | 1.768 | 0.2511 | 17.8 |
| 82 | 8.17 | 15.8 | 1.404 | 0.2586 | 10.3 |
| 83 | 8.26 | 15.7 | 1.271 | 0.2587 | 8.4 |
| 84 | 8.35 | 15.7 | 0.678 | 0.2519 | 2.0 |
| 85 | 8.48 | 15.6 | 0.891 | 0.2307 | 3.9 |
| 86 | 8.55 | 15.6 | 0.903 | 0.2228 | 3.6 |
| 87 | 8.62 | 15.6 | 0.581 | 0.2091 | 1.9 |
| 88 | 8.68 | 15.5 | 0.547 | 0.2068 | 1.4 |
| 89 | 8.74 | 15.5 | 0.780 | 0.2048 | 3.0 |
| 90 | 8.81 | 15.4 | 0.681 | 0.2085 | 2.8 |
| 91 | 8.87 | 15.4 | 0.753 | 0.2077 | 3.0 |
| 92 | 8.95 | 15.4 | 0.585 | 0.2085 | 1.7 |
| 93 | 9.02 | 15.3 | 0.711 | 0.2081 | 2.5 |
| 94 | 9.10 | 15.3 | 0.542 | 0.2050 | 1.5 |
| 95 | 9.20 | 15.2 | 0.744 | 0.2144 | 2.5 |
| 96 | 9.30 | 15.2 | 1.099 | 0.2214 | 5.5 |
| 97 | 9.40 | 15.1 | 1.033 | 0.2277 | 5.1 |
| 98 | 9.48 | 15.1 | 1.035 | 0.2314 | 4.8 |
| 99 | 9.63 | 15.0 | 1.071 | 0.2544 | 4.4 |
| 100 | 9.78 | 14.9 | 1.294 | 0.2469 | 6.4 |
| 101 | 9.89 | 14.8 | 0.956 | 0.2325 | 3.7 |
| 102 | 10.04 | 14.7 | 1.132 | 0.2219 | 5.1 |
| 103 | 10.18 | 14.6 | 1.598 | 0.2466 | 9.4 |
| 104 | 10.26 | 14.6 | 1.467 | 0.2279 | 8.6 |
| 105 | 10.37 | 14.5 | 1.011 | 0.2270 | 5.0 |
| 106 | 10.47 | 14.5 | 0.701 | 0.2116 | 2.5 |
| 107 | 10.58 | 14.4 | 0.607 | 0.2112 | 2.2 |
| 108 | 10.65 | 14.3 | 1.036 | 0.2067 | 4.9 |
| 109 | 10.74 | 14.3 | 0.422 | 0.2069 | 1.0 |
| 110 | 10.79 | 14.3 | 0.459 | 0.2069 | 1.2 |
| 111 | 10.85 | 14.2 | 0.590 | 0.2071 | 2.0 |
| 112 | 10.91 | 14.2 | 0.372 | 0.2004 | 0.9 |
| 113 | 11.00 | 14.1 | 0.428 | 0.2037 | 0.8 |
| 114 | 11.05 | 14.1 | 0.497 | 0.2092 | 1.5 |
| 115 | 11.11 | 14.1 | 0.477 | 0.2023 | 1.1 |
| 116 | 11.15 | 14.0 | 0.480 | 0.2076 | 1.0 |
| 117 | 11.24 | 14.0 | 0.375 | 0.2021 | 0.7 |
| 118 | 11.32 | 13.9 | 0.400 | 0.2097 | 0.7 |
| 119 | 11.37 | 13.9 | 0.230 | 0.2075 | 0.3 |
| 120 | 11.42 | 13.9 | 0.300 | 0.2103 | 0.4 |
| 121 | 11.48 | 13.8 | 0.233 | 0.2075 | 0.2 |
| 122 | 11.54 | 13.8 | 0.269 | 0.2057 | 0.4 |
| 123 | 11.64 | 13.7 | 0.391 | 0.2074 | 0.6 |
| 124 | 11.71 | 13.7 | 0.421 | 0.2174 | 0.7 |
| 125 | 11.79 | 13.6 | 0.196 | 0.2155 | 0.2 |
| 126 | 11.86 | 13.6 | 0.363 | 0.2015 | 0.6 |
| 127 | 11.91 | 13.6 | 0.319 | 0.2034 | 0.4 |
| 128 | 11.94 | 13.5 | 0.254 | 0.2006 | 0.3 |
| 129 | 11.99 | 13.5 | 0.256 | 0.1903 | 0.3 |
| 130 | 12.04 | 13.5 | 0.212 | 0.1837 | 0.2 |
| 131 | 12.09 | 13.4 | 0.290 | 0.1735 | 0.5 |
| 132 | 12.25 | 13.3 | 0.475 | 0.1640 | 1.3 |
| 133 | 12.51 | 13.2 | 0.818 | 0.2033 | 2.5 |
| 134 | 12.60 | 13.1 | 0.776 | 0.2150 | 2.4 |
| 135 | 12.74 | 13.0 | 0.771 | 0.2319 | 2.6 |
| 136 | 12.88 | 12.9 | 0.639 | 0.2153 | 1.6 |
| 137 | 12.99 | 12.8 | 0.572 | 0.1923 | 1.4 |
| 138 | 13.09 | 12.8 | 0.675 | 0.1932 | 2.0 |
| 139 | 13.20 | 12.7 | 0.681 | 0.1732 | 2.7 |
| 140 | 13.37 | 12.6 | 0.534 | 0.1560 | 1.5 |
| 141 | 13.49 | 12.5 | 0.830 | 0.1417 | 3.8 |
| 142 | 13.62 | 12.4 | 0.956 | 0.1308 | 5.2 |
| 143 | 13.72 | 12.3 | 1.235 | 0.1236 | 8.6 |
| 144 | 13.90 | 12.2 | 1.149 | 0.1040 | 8.8 |
| 145 | 17.40 | 9.9 | 0.653 | 0.3801 | 0.6 |
| 146 | 17.54 | 9.8 | 0.467 | 0.3786 | 0.3 |
| 147 | 17.64 | 9.7 | 0.415 | 0.3582 | 0.3 |
| 148 | 17.71 | 9.7 | 0.518 | 0.3203 | 0.7 |
| 149 | 17.81 | 9.6 | 0.734 | 0.2917 | 1.3 |
| 150 | 17.86 | 9.6 | 0.627 | 0.2709 | 1.0 |
| 151 | 17.92 | 9.6 | 0.753 | 0.2867 | 1.4 |
| 152 | 17.97 | 9.5 | 0.806 | 0.2818 | 1.5 |
| 153 | 18.04 | 9.5 | 0.655 | 0.2986 | 1.0 |
| 154 | 18.08 | 9.4 | 0.621 | 0.2869 | 1.1 |
| 155 | 18.15 | 9.4 | 0.668 | 0.2627 | 1.0 |
| 156 | 18.20 | 9.4 | 0.647 | 0.2615 | 1.1 |
| 157 | 18.26 | 9.3 | 0.742 | 0.2813 | 1.1 |
| 158 | 18.33 | 9.3 | 0.669 | 0.3125 | 1.1 |
| 159 | 18.38 | 9.3 | 0.655 | 0.2933 | 1.0 |
| 160 | 18.43 | 9.2 | 0.834 | 0.2692 | 1.7 |
| 161 | 18.50 | 9.2 | 0.397 | 0.4229 | 0.3 |
| 162 | 18.54 | 9.2 | 0.374 | 0.4045 | 0.2 |
| 163 | 18.61 | 9.1 | 0.580 | 0.2945 | 0.8 |
| 164 | 18.70 | 9.1 | 0.534 | 0.3358 | 0.5 |
| 165 | 18.96 | 8.9 | 0.691 | 0.3467 | 0.9 |
| 166 | 19.04 | 8.8 | 0.576 | 0.4338 | 0.6 |
| 167 | 19.10 | 8.8 | 0.598 | 0.4290 | 0.6 |
| 168 | 19.16 | 8.8 | 0.494 | 0.4282 | 0.5 |
| 169 | 19.22 | 8.7 | 0.402 | 0.3535 | 0.4 |
| 170 | 19.31 | 8.7 | 0.605 | 0.3149 | 0.8 |
| 171 | 19.41 | 8.6 | 0.537 | 0.2911 | 0.8 |
| 172 | 19.47 | 8.6 | 0.472 | 0.2642 | 0.6 |
| 173 | 19.55 | 8.5 | 0.455 | 0.2533 | 0.5 |
| 174 | 19.58 | 8.5 | 0.724 | 0.2703 | 1.3 |
| 175 | 19.73 | 8.4 | 0.544 | 0.3216 | 0.6 |
| 176 | 19.81 | 8.4 | 0.681 | 0.2177 | 1.2 |
| 177 | 19.99 | 8.3 | 0.184 | 0.3299 | 0.1 |
| 178 | 20.02 | 8.2 | 0.189 | 0.3795 | 0.1 |
| 179 | 20.04 | 8.2 | 0.191 | 0.3340 | 0.1 |
| 180 | 20.08 | 8.2 | 0.150 | 0.2419 | 0.1 |

The heat capacity comes to 2.63 MJ/(m³ K), and the last column to 1.65 W/(m K). The mean mode moves at 0.87 km/s and has a width of 0.16 THz, against a mean spacing between branches of 20.11/180 = 0.11 THz. Weighted by the particle conductivity, the median speed is 2.00 km/s, the median lifetime 1.5 ps and the median mean free path 3.3 nm.

#### The conductivity

Conductivities are in W/(m K). x, y and z are the Cartesian axes in which the conventional cell's unit vectors are a = (1.000, 0.000, 0.000), b = (0.000, 1.000, 0.000), c = (0.000, 0.000, 1.000).

| T (K) | xx | yy | zz | yz | xz | xy | Mean as particles | Mean between branches | Mean in total | Width ÷ frequency, capped at 100%, mean by heat capacity |
| --- | --- | --- | --- | --- | --- | --- | --- | --- | --- | --- |
| 50 | 6.182 | 7.067 | 4.581 | 0.000 | 0.000 | 0.000 | 5.835 | 0.109 | 5.943 | 0.2% |
| 100 | 4.776 | 5.196 | 3.409 | 0.000 | 0.000 | 0.000 | 3.982 | 0.479 | 4.460 | 0.6% |
| 150 | 3.948 | 4.231 | 2.903 | 0.000 | 0.000 | 0.000 | 2.973 | 0.722 | 3.694 | 1.0% |
| 200 | 3.403 | 3.623 | 2.569 | 0.000 | 0.000 | 0.000 | 2.351 | 0.847 | 3.198 | 1.3% |
| 300 | 2.730 | 2.888 | 2.141 | 0.000 | 0.000 | 0.000 | 1.646 | 0.941 | 2.587 | 2.0% |
| 400 | 2.328 | 2.452 | 1.879 | 0.000 | 0.000 | 0.000 | 1.261 | 0.959 | 2.220 | 2.7% |
| 500 | 2.060 | 2.161 | 1.701 | 0.000 | 0.000 | 0.000 | 1.020 | 0.954 | 1.974 | 3.4% |
| 600 | 1.867 | 1.951 | 1.572 | 0.000 | 0.000 | 0.000 | 0.856 | 0.941 | 1.797 | 4.0% |
| 750 | 1.662 | 1.728 | 1.433 | 0.000 | 0.000 | 0.000 | 0.689 | 0.918 | 1.608 | 5.0% |
| 900 | 1.516 | 1.571 | 1.333 | 0.000 | 0.000 | 0.000 | 0.576 | 0.897 | 1.473 | 6.0% |

At 300 K the principal values are 2.14, 2.73 and 2.89, and the terms between branches give 36% of the mean. From 300 to 600 K the mean goes as T to the power −0.53, where particles with a classical heat capacity would give −1. The value at 50 K hangs on few modes, and is the least sure.

With the heat capacity C, the mean conductivity gives the diffusivity κ/C, which sets how fast a change of temperature spreads, and the effusivity √(κC), which sets how much heat a surface takes up.

| T (K) | κ (W/(m K)) | C (MJ/(m³ K)) | Diffusivity (mm²/s) | Effusivity (W √s/(m² K)) |
| --- | --- | --- | --- | --- |
| 100 | 4.46 | 1.24 | 3.61 | 2350 |
| 300 | 2.59 | 2.63 | 0.985 | 2610 |
| 600 | 1.80 | 3.07 | 0.585 | 2350 |

#### Which phonons carry it

| Frequency (THz) | Particle conductivity at 300 K (mW/(m K)) |
| --- | --- |
| 0.00 to 1.01 | 114.5 |
| 1.01 to 2.01 | 181.5 |
| 2.01 to 3.02 | 264.9 |
| 3.02 to 4.02 | 161.5 |
| 4.02 to 5.03 | 380.3 |
| 5.03 to 6.04 | 139.5 |
| 6.04 to 7.04 | 102.3 |
| 7.04 to 8.05 | 96.4 |
| 8.05 to 9.05 | 46.5 |
| 9.05 to 10.06 | 40.2 |
| 10.06 to 11.07 | 38.3 |
| 11.07 to 12.07 | 8.2 |
| 12.07 to 13.08 | 13.2 |
| 13.08 to 14.08 | 29.8 |
| 14.08 to 15.09 | 1.6 |
| 15.09 to 16.10 | 0.0 |
| 16.10 to 17.10 | 0.0 |
| 17.10 to 18.11 | 8.7 |
| 18.11 to 19.11 | 11.6 |
| 19.11 to 20.12 | 6.8 |

| Mean free path up to (nm) | Share of the particle conductivity |
| --- | --- |
| 0.24 | 0.3% |
| 0.48 | 2.0% |
| 0.96 | 8.6% |
| 1.9 | 26.5% |
| 3.9 | 58.7% |
| 7.7 | 83.3% |
| 15 | 95.8% |
| 31 | 97.5% |

Walls a distance L apart add a rate of about v/L to each mode. This is the mean conductivity with them, taking the terms between branches as unchanged, beside that of an isotopically pure crystal.

| T (K) | Large crystal | L = 10 nm | L = 30 nm | L = 100 nm | L = 1,000 nm | No isotopes |
| --- | --- | --- | --- | --- | --- | --- |
| 100 | 4.46 | 2.12 | 3.04 | 3.81 | 4.37 | 4.60 |
| 300 | 2.59 | 2.13 | 2.38 | 2.51 | 2.58 | 2.61 |
| 600 | 1.80 | 1.66 | 1.74 | 1.78 | 1.79 | 1.80 |

#### Convergence

At 300 K, as means over directions in W/(m K):

| Run | Wave vectors | Range of the constants (Å) | As particles | Between branches | Total |
| --- | --- | --- | --- | --- | --- |
| Main | 75 | 5.06 | 1.646 | 0.941 | 2.587 |
| Coarser mesh | 32 | 5.06 | 0.953 | 1.187 | 2.140 |
| Coarser mesh and shorter range | 32 | 4.23 | 0.825 | 1.166 | 1.991 |

The runs' differences give an error bar on the mean at 300 K. Where the finer mesh gives more, what a mesh misses is taken to go as its spacing.

| Source | Arithmetic | Change (W/(m K)) |
| --- | --- | --- |
| Mesh, carried on to an endless one | (2.587 − 2.140)/(∛(75/32) − 1) | 1.361 |
| Range of the constants | 1.991 − 2.140 | −0.149 |

The root of the sum of their squares is 1.369 W/(m K).

A finite mesh misses the longest sound waves, and relaxation times treat collisions that keep the crystal momentum as if they resisted the flow. Both tend to make the value too low, and leaving out four-phonon scattering and defects makes it too high.

### The polymorph's values

| T (K) | Mean over directions (W/(m K)) | Share from coherence between branches | Spread among orderings |
| --- | --- | --- | --- |
| 100 | 4.13 | 10% | 0.20 |
| 200 | 2.98 | 26% | 0.13 |
| 300 | 2.43 | 36% | 0.089 |
| 600 | 1.72 | 53% | 0.042 |
| 900 | 1.43 | 62% | 0.025 |

At 300 K the mean is 2.4 ± 1.2 W/(m K). That bar is the mean's alone, and covers the mesh and the range of the third-order constants, but those constants weren't tested against DFT for ordering F1-240, ordering F1-34 or ordering F1-106. It doesn't cover the harmonic supercell's size, four-phonon scattering, the shift of frequencies with temperature or defects, which may matter more.

At 300 K ordering F1-240 conducts 2.71, 2.60 and 1.82 W/(m K) along its conventional axes a, b and c. Half of its particle part comes from mean free paths under 3.0 nm, and grains of 30 nm would bring the average over the orderings down to 2.24 W/(m K).

The error bar is the weighted mean of the orderings' own, which are 1.070 for ordering F1-240, 1.252 for ordering F1-34 and 1.369 for ordering F1-106. In ordering F1-240 a coarser mesh changes the value at 300 K by −15%, so it isn't converged to better than that. This is the lattice's part alone. If it is a metal, as in the DFT that relaxed it, the electrons carry heat too and scatter the phonons, and both are left out. In ordering F1-34 a coarser mesh changes the value at 300 K by −17%, so it isn't converged to better than that. In ordering F1-106 a coarser mesh changes the value at 300 K by −17%, so it isn't converged to better than that. The potential has no spins, so magnetic order, its heat capacity and its coupling to the lattice are left out. For Pb in ordering F1-240 65% of the rms force isn't harmonic at 300 K, so that element's motion is rough from there. For Pb in ordering F1-34 52% of the rms force isn't harmonic at 300 K, so that element's motion is rough from there. For Pb in ordering F1-106 58% of the rms force isn't harmonic at 300 K, so that element's motion is rough from there. No separate long-range electric term is added to the phonons, so the splitting of longitudinal from transverse optical modes is missing at Γ and rough near it. The values are for a perfect crystal, and assume that the phase survives at each temperature.



